# Simulated properties of LiScAlPbBr9, polymorph S12

The nominal charges in LiScAlPbBr9 are Li +1, Sc +3, Al +3, Pb +2 and Br -1. A structure search gave the polymorphs and their orderings their names. “The learned potential” is the interatomic potential of that search. Our DFT code, like VASP, is a plane-wave DFT code. These logs supplement a report on the compound, whose other calculations supply the inputs that aren't derived here.

S12, an ordered state, as relaxed in r²SCAN+rVV10 with no U, in fractional coordinates:
P1; a 7.770, b 9.845, c 10.972, α 94.0, β 106.6, γ 91.6
Li 0.633 0.370 0.234
Li 0.434 0.470 0.564
Sc 0.843 0.653 0.115
Sc 0.165 0.359 0.253
Al 0.214 0.773 0.698
Al 0.806 0.236 0.683
Pb 0.009 0.012 0.973
Pb 0.996 0.979 0.395
Br 0.950 0.530 0.340
Br 0.060 0.478 0.039
Br 0.443 0.527 0.346
Br 0.762 0.466 0.685
Br 0.573 0.487 0.031
Br 0.250 0.544 0.710
Br 0.347 0.187 0.153
Br 0.649 0.136 0.805
Br 0.769 0.768 0.900
Br 0.317 0.871 0.907
Br 0.245 0.248 0.474
Br 0.703 0.149 0.470
Br 0.366 0.857 0.566
Br 0.677 0.826 0.232
Br 0.913 0.819 0.612
Br 0.141 0.833 0.198
Br 0.106 0.192 0.767
Br 0.872 0.179 0.179
Li has 4 or 5 Br at 2.51–2.83 Å; Sc has 6 Br at 2.53–2.77 Å; Al has 4 Br at 2.29–2.34 Å; Pb has 7 Br at 2.92–3.26 Å.
By those neighbours, the Li polyhedra share corners with one another and form isolated groups; the Sc polyhedra share edges with one another and form isolated groups; no two Al share an anion; the Pb polyhedra share edges with one another and form isolated groups. All the bonds between cations and anions together form a three-dimensional network.

A calculation below may use another cell or other axes, or relax the structure again.

## Charges and bonding of LiScAlPbBr9 in polymorph S12

It is one ordered structure, in space group P1.

Bader's analysis divides space at the surfaces across which the electron density has no gradient, so that each nucleus has a basin. The basins were found in the density of all electrons, rebuilt from the projector-augmented waves, with the weights of Yu and Trinkle in critic2. The smooth valence density was then added up in them, since a grid can't resolve the cusps at the nuclei.

The cell has 26 atoms, and these vectors in Å, which fix the axes x, y and z and all fractional coordinates: a₁ = (7.7696, 0.0002, -0.0046); a₂ = (-0.2707, 9.8409, -0.0178); a₃ = (-3.1361, -0.8329, 10.4807). The density is that of r²SCAN+rVV10 in VASP at 600 eV, on a 3×3×2 mesh of k-points, and is tabulated on a grid of 144×180×192 points.

```
       N       E                     dE             d eps       ncg     rms          rms(c)
DAV:   1    -0.434025792493E+03   -0.43403E+03   -0.45050E+00  3640   0.144E+01    0.291E+00
DAV:   2    -0.433879039056E+03    0.14675E+00   -0.64373E-01  3896   0.646E+00    0.179E+00
DAV:   3    -0.433875343649E+03    0.36954E-02   -0.11802E-01  3840   0.176E+00    0.118E+00
DAV:   4    -0.433875011880E+03    0.33177E-03   -0.52996E-02  4304   0.126E+00    0.232E-01
DAV:   5    -0.433874921990E+03    0.89889E-04   -0.18995E-02  3784   0.686E-01    0.185E-01
DAV:   6    -0.433874624760E+03    0.29723E-03   -0.18221E-03  3880   0.237E-01    0.149E-01
DAV:   7    -0.433874380897E+03    0.24386E-03   -0.69944E-04  3712   0.166E-01    0.570E-02
DAV:   8    -0.433874362744E+03    0.18152E-04   -0.21919E-04  3864   0.711E-02    0.242E-02
DAV:   9    -0.433874373056E+03   -0.10311E-04   -0.11497E-04  3512   0.371E-02    0.136E-02
DAV:  10    -0.433874364682E+03    0.83741E-05   -0.82654E-06  1912   0.284E-02    0.650E-03
DAV:  11    -0.433874361744E+03    0.29379E-05   -0.11026E-05  1824   0.325E-02
   1 F= -.43387436E+03 E0= -.43387436E+03  d E =-.450104E-73
```

This is critic2's table, with the atoms in order of atomic number. Volumes are in bohr³, each of 0.14818 Å³. The last column has the valence electrons in each basin, and the columns cp, ncp and mult, which label the sites, aren't used. Nor are Pop and Lap, the sums of the whole density and its Laplacian, which the cusps spoil.

```
* Integrated atomic properties
# Integrable properties 1 to 4
# Id   cp   ncp   Name  Z   mult     Volume            Pop             Lap          electrons
  1    1    1      Li   3   --   2.80119602E+01  2.08976310E+00 -1.02635354E-01  2.08975688E+00
  2    2    2      Li   3   --   2.69519067E+01  2.10119417E+00 -5.61694678E-02  2.10160674E+00
  3    3    3      Al   13  --   3.68746824E+01  1.07653724E+01 -1.77977857E-01  6.94080775E-01
  4    4    4      Al   13  --   3.68424578E+01  1.06734073E+01 -2.26073664E-01  6.95017578E-01
  5    5    5      Sc   21  --   7.13356169E+01  1.87843863E+01 -7.08949044E-02  9.09733304E+00
  6    6    6      Sc   21  --   7.05503417E+01  1.86021181E+01 -7.99799155E-02  9.09336869E+00
  7    7    7      Br   35  --   2.54031367E+02  3.49724507E+01  1.22207853E+00  7.71666670E+00
  8    8    8      Br   35  --   2.58146469E+02  3.44635683E+01 -7.98056994E-01  7.65195257E+00
  9    9    9      Br   35  --   2.70410119E+02  3.47575063E+01  1.78688272E-01  7.73938579E+00
  10   10   10     Br   35  --   2.80054259E+02  3.47923723E+01  1.41918216E-01  7.79518095E+00
  11   11   11     Br   35  --   2.77953862E+02  3.46901627E+01 -1.76967322E-01  7.67807497E+00
  12   12   12     Br   35  --   2.80489840E+02  3.55124488E+01 -6.18902023E-01  7.79300953E+00
  13   13   13     Br   35  --   2.66465104E+02  3.48365595E+01  4.47014449E-01  7.68439611E+00
  14   14   14     Br   35  --   2.86483570E+02  3.42997935E+01 -3.87283539E-01  7.73486822E+00
  15   15   15     Br   35  --   2.49988340E+02  3.52288775E+01 -3.71851427E-01  7.60557177E+00
  16   16   16     Br   35  --   2.68832238E+02  3.49771927E+01  1.64872118E+00  7.71251049E+00
  17   17   17     Br   35  --   2.53762962E+02  3.47728451E+01 -6.70906727E-01  7.70272407E+00
  18   18   18     Br   35  --   2.67910500E+02  3.86082936E+01  1.63897406E+00  7.74812716E+00
  19   19   19     Br   35  --   2.88512805E+02  3.45561569E+01  3.86832250E-01  7.74578691E+00
  20   20   20     Br   35  --   2.68373801E+02  3.42141980E+01  2.73356033E+00  7.60818368E+00
  21   21   21     Br   35  --   2.66396610E+02  3.43788284E+01  9.28969205E-03  7.73497207E+00
  22   22   22     Br   35  --   2.48973726E+02  3.84626382E+01 -4.13306682E+00  7.61988770E+00
  23   23   23     Br   35  --   2.69294271E+02  3.47794765E+01  1.83955377E-01  7.73870088E+00
  24   24   24     Br   35  --   2.44490593E+02  3.46100053E+01 -1.13712078E+00  7.68050878E+00
  25   25   25     Pb   82  --   1.67134696E+02  7.86631914E+01  1.27347166E-01  1.47665428E+01
  26   26   26     Pb   82  --   1.67810774E+02  7.89129276E+01  2.89507267E-01  1.47717851E+01
------------------------------------------------------------------------------------------------
  Sum                            5.40608287E+03  8.53505735E+02 -1.25492949E-11  1.92000000E+02
```

critic2 took 25.5 s, reading the grids included, with 16 threads (AMD EPYC).

The basins hold 192.000 of the cell's 192 valence electrons, and fill 801.10 of its 801.10 Å³. An atom's charge is the valence count that the calculation gives it, less the electrons N in its basin. Its radius is that of a sphere of the basin's volume.

| Site | Atoms | Fractional position | Valence | N | Charge (e) | Volume (Å³) | Radius (Å) |
| --- | --- | --- | --- | --- | --- | --- | --- |
| Li1 | 1 | 0.633 0.370 0.234 | 3 | 2.090 | +0.910 | 4.15 | 1.00 |
| Li2 | 1 | 0.434 0.470 0.564 | 3 | 2.102 | +0.898 | 3.99 | 0.98 |
| Sc1 | 1 | 0.843 0.653 0.115 | 11 | 9.097 | +1.903 | 10.57 | 1.36 |
| Sc2 | 1 | 0.165 0.359 0.253 | 11 | 9.093 | +1.907 | 10.45 | 1.36 |
| Al1 | 1 | 0.214 0.773 0.698 | 3 | 0.694 | +2.306 | 5.46 | 1.09 |
| Al2 | 1 | 0.806 0.236 0.683 | 3 | 0.695 | +2.305 | 5.46 | 1.09 |
| Pb1 | 1 | 0.009 0.012 0.973 | 16 | 14.767 | +1.233 | 24.77 | 1.81 |
| Pb2 | 1 | 0.996 0.979 0.395 | 16 | 14.772 | +1.228 | 24.87 | 1.81 |
| Br1 | 1 | 0.950 0.530 0.340 | 7 | 7.717 | -0.717 | 37.64 | 2.08 |
| Br2 | 1 | 0.060 0.478 0.039 | 7 | 7.652 | -0.652 | 38.25 | 2.09 |
| Br3 | 1 | 0.443 0.527 0.346 | 7 | 7.739 | -0.739 | 40.07 | 2.12 |
| Br4 | 1 | 0.762 0.466 0.685 | 7 | 7.795 | -0.795 | 41.50 | 2.15 |
| Br5 | 1 | 0.573 0.487 0.031 | 7 | 7.678 | -0.678 | 41.19 | 2.14 |
| Br6 | 1 | 0.250 0.544 0.710 | 7 | 7.793 | -0.793 | 41.56 | 2.15 |
| Br7 | 1 | 0.347 0.187 0.153 | 7 | 7.684 | -0.684 | 39.49 | 2.11 |
| Br8 | 1 | 0.649 0.136 0.805 | 7 | 7.735 | -0.735 | 42.45 | 2.16 |
| Br9 | 1 | 0.769 0.768 0.900 | 7 | 7.606 | -0.606 | 37.04 | 2.07 |
| Br10 | 1 | 0.317 0.871 0.907 | 7 | 7.713 | -0.713 | 39.84 | 2.12 |
| Br11 | 1 | 0.245 0.248 0.474 | 7 | 7.703 | -0.703 | 37.60 | 2.08 |
| Br12 | 1 | 0.703 0.149 0.470 | 7 | 7.748 | -0.748 | 39.70 | 2.12 |
| Br13 | 1 | 0.366 0.857 0.566 | 7 | 7.746 | -0.746 | 42.75 | 2.17 |
| Br14 | 1 | 0.677 0.826 0.232 | 7 | 7.608 | -0.608 | 39.77 | 2.12 |
| Br15 | 1 | 0.913 0.819 0.612 | 7 | 7.735 | -0.735 | 39.48 | 2.11 |
| Br16 | 1 | 0.141 0.833 0.198 | 7 | 7.620 | -0.620 | 36.89 | 2.07 |
| Br17 | 1 | 0.106 0.192 0.767 | 7 | 7.739 | -0.739 | 39.91 | 2.12 |
| Br18 | 1 | 0.872 0.179 0.179 | 7 | 7.681 | -0.681 | 36.23 | 2.05 |

For an error bar the charges were found again in r²SCAN with lighter settings: 500 eV, a 2×1×1 mesh, a grid of 108×144×160 points and no rVV10.

```
* Integrated atomic properties
# Integrable properties 1 to 4
# Id   cp   ncp   Name  Z   mult     Volume            Pop             Lap          electrons
  1    1    1      Li   3   --   2.81917517E+01  2.08965209E+00  1.73788300E-01  2.09024320E+00
  2    2    2      Li   3   --   2.71967648E+01  2.10257946E+00 -3.55730662E-01  2.10251434E+00
  3    3    3      Al   13  --   3.72622677E+01  1.06548909E+01  1.78926492E-01  6.99543373E-01
  4    4    4      Al   13  --   3.71725109E+01  1.12595825E+01 -5.00161838E-01  6.99777668E-01
  5    5    5      Sc   21  --   7.15332276E+01  1.96847547E+01 -4.24097776E-01  9.09709933E+00
  6    6    6      Sc   21  --   7.07138185E+01  1.83639670E+01 -1.76836062E-01  9.09298041E+00
  7    7    7      Br   35  --   2.54033556E+02  3.41683536E+01 -1.83918618E-01  7.71724166E+00
  8    8    8      Br   35  --   2.58261974E+02  3.45633970E+01  9.00042049E+00  7.65281556E+00
  9    9    9      Br   35  --   2.70220802E+02  3.46055380E+01  5.85729968E+00  7.73922776E+00
  10   10   10     Br   35  --   2.79759068E+02  3.44231116E+01  7.64792455E+00  7.79313760E+00
  11   11   11     Br   35  --   2.77945483E+02  4.79633500E+01 -2.15139685E+01  7.67886415E+00
  12   12   12     Br   35  --   2.80364400E+02  3.46678392E+01 -2.08788230E-01  7.79112158E+00
  13   13   13     Br   35  --   2.66039975E+02  3.42604335E+01  2.68002902E-01  7.68529076E+00
  14   14   14     Br   35  --   2.86305863E+02  3.48207507E+01 -5.19165992E-01  7.73491680E+00
  15   15   15     Br   35  --   2.50114946E+02  3.54630509E+01 -2.28708509E+00  7.60758157E+00
  16   16   16     Br   35  --   2.68825141E+02  3.47612765E+01 -1.11964244E+00  7.71229604E+00
  17   17   17     Br   35  --   2.53736821E+02  3.41836266E+01 -3.22431767E-01  7.70398043E+00
  18   18   18     Br   35  --   2.68069007E+02  3.45916656E+01 -3.25022649E-02  7.74847141E+00
  19   19   19     Br   35  --   2.88362418E+02  3.41445888E+01 -9.28148363E-01  7.74583730E+00
  20   20   20     Br   35  --   2.68064933E+02  5.00462224E+01 -8.30873450E+00  7.60930083E+00
  21   21   21     Br   35  --   2.66333911E+02  3.48584775E+01  5.38297595E-01  7.73405936E+00
  22   22   22     Br   35  --   2.48961411E+02  3.53888020E+01  1.21082079E+01  7.62177780E+00
  23   23   23     Br   35  --   2.69172938E+02  3.41571540E+01  7.21869389E-01  7.73743019E+00
  24   24   24     Br   35  --   2.44416582E+02  3.43118197E+01 -3.10510954E-01  7.68151205E+00
  25   25   25     Pb   82  --   1.67159583E+02  7.97417529E+01  6.44222980E-01  1.47587372E+01
  26   26   26     Pb   82  --   1.67863715E+02  7.62405676E+01  5.27628629E-02  1.47642419E+01
------------------------------------------------------------------------------------------------
  Sum                            5.40608287E+03  8.71517205E+02  1.05068315E-11  1.92000000E+02
```

critic2 took 13.3 s, reading the grids included, with 16 threads (AMD EPYC).

Then they were found with those settings in the hybrid HSE06.

```
       N       E                     dE             d eps       ncg     rms          rms(c)
DAV:   1    -0.123902423994E+03   -0.12390E+03   -0.74746E+00   824   0.244E+01    0.747E+00
DAV:   2    -0.123859659002E+03    0.42765E-01   -0.27706E-01   800   0.323E+00    0.711E+00
DAV:   3    -0.123804889755E+03    0.54769E-01   -0.80302E-02   832   0.236E+00    0.573E+00
DAV:   4    -0.123787270003E+03    0.17620E-01   -0.31183E-02   760   0.141E+00    0.455E+00
DAV:   5    -0.123781162710E+03    0.61073E-02   -0.87100E-03   512   0.792E-01    0.349E+00
DAV:   6    -0.123778989385E+03    0.21733E-02   -0.60469E-03   624   0.480E-01    0.262E+00
DAV:   7    -0.123778207083E+03    0.78230E-03   -0.12669E-03   376   0.293E-01    0.196E+00
DAV:   8    -0.123777887665E+03    0.31942E-03   -0.74270E-04   312   0.230E-01    0.147E+00
DAV:   9    -0.123777759764E+03    0.12790E-03   -0.37761E-04   288   0.198E-01    0.110E+00
DAV:  10    -0.123777714779E+03    0.44985E-04   -0.30107E-04   288   0.183E-01    0.819E-01
DAV:  11    -0.123777710502E+03    0.42764E-05   -0.24545E-04   288   0.158E-01    0.610E-01
DAV:  12    -0.123777717300E+03   -0.67974E-05   -0.17379E-04   288   0.162E-01    0.454E-01
DAV:  13    -0.123777728012E+03   -0.10713E-04   -0.13649E-04   288   0.130E-01    0.336E-01
DAV:  14    -0.123777738838E+03   -0.10825E-04   -0.99266E-05   288   0.128E-01
   1 F= -.12377774E+03 E0= -.12377774E+03  d E =-.113422E-16
```

```
* Integrated atomic properties
# Integrable properties 1 to 4
# Id   cp   ncp   Name  Z   mult     Volume            Pop             Lap          electrons
  1    1    1      Li   3   --   2.86309912E+01  2.09658735E+00  2.85002523E-01  2.09702795E+00
  2    2    2      Li   3   --   2.75341963E+01  2.10845819E+00 -3.39711827E-01  2.10827438E+00
  3    3    3      Al   13  --   3.81082783E+01  1.06791480E+01  1.63411079E-01  7.23184704E-01
  4    4    4      Al   13  --   3.80195522E+01  1.12839022E+01 -5.11000557E-01  7.23455118E-01
  5    5    5      Sc   21  --   7.09975595E+01  1.96374163E+01 -3.97246666E-01  9.05000624E+00
  6    6    6      Sc   21  --   7.01989989E+01  1.83170941E+01 -1.41413880E-01  9.04642004E+00
  7    7    7      Br   35  --   2.54148059E+02  3.41773695E+01 -3.18606466E-01  7.72594471E+00
  8    8    8      Br   35  --   2.58554474E+02  3.45777972E+01  9.09368480E+00  7.66699316E+00
  9    9    9      Br   35  --   2.70015762E+02  3.46123485E+01  5.73927535E+00  7.74547925E+00
  10   10   10     Br   35  --   2.79326468E+02  3.44156263E+01  7.59669309E+00  7.78559276E+00
  11   11   11     Br   35  --   2.78079170E+02  4.79763646E+01 -2.12185402E+01  7.69137897E+00
  12   12   12     Br   35  --   2.79902229E+02  3.46602578E+01 -1.66827352E-01  7.78359505E+00
  13   13   13     Br   35  --   2.66396198E+02  3.42731447E+01  2.65852444E-01  7.69790105E+00
  14   14   14     Br   35  --   2.86506226E+02  3.48190792E+01 -4.83460094E-01  7.73377812E+00
  15   15   15     Br   35  --   2.50710402E+02  3.54785729E+01 -1.87234688E+00  7.62310800E+00
  16   16   16     Br   35  --   2.68916030E+02  3.47606374E+01 -1.17444434E+00  7.71198414E+00
  17   17   17     Br   35  --   2.54088726E+02  3.41946463E+01 -3.10933922E-01  7.71485687E+00
  18   18   18     Br   35  --   2.68098616E+02  3.45901195E+01 -7.09371722E-02  7.74702707E+00
  19   19   19     Br   35  --   2.88576222E+02  3.41428632E+01 -8.33537433E-01  7.74466771E+00
  20   20   20     Br   35  --   2.68597781E+02  5.00613881E+01 -8.25933616E+00  7.62455107E+00
  21   21   21     Br   35  --   2.66566099E+02  3.48578416E+01  4.49458800E-01  7.73383015E+00
  22   22   22     Br   35  --   2.49570764E+02  3.54031077E+01  1.16980025E+01  7.63593036E+00
  23   23   23     Br   35  --   2.69375444E+02  3.41560146E+01  7.04457161E-01  7.73669176E+00
  24   24   24     Br   35  --   2.44846570E+02  3.43236599E+01 -3.26998631E-01  7.69312548E+00
  25   25   25     Pb   82  --   1.64799074E+02  7.97072545E+01  2.93760946E-01  1.47247183E+01
  26   26   26     Pb   82  --   1.65518980E+02  7.62065616E+01  1.35742871E-01  1.47304778E+01
------------------------------------------------------------------------------------------------
  Sum                            5.40608287E+03  8.71517261E+02 -6.98505143E-12  1.92000000E+02
```

The error bar is the root of the sum of the squares of the two changes in each element's mean. It covers the settings and the choice between these two functionals, and not the choice of how to divide space.

| Element | First run (e) | Lighter settings (e) | HSE06 (e) | ± |
| --- | --- | --- | --- | --- |
| Li | +0.904 | +0.904 | +0.897 | 0.006 |
| Sc | +1.905 | +1.905 | +1.952 | 0.047 |
| Al | +2.305 | +2.300 | +2.277 | 0.024 |
| Pb | +1.231 | +1.239 | +1.272 | 0.035 |
| Br | -0.705 | -0.705 | -0.711 | 0.006 |

Hirshfeld's rule divides space otherwise. It shares the density at each point among the atoms in proportion to their free, neutral densities, and usually gives smaller charges. Here it was applied to the smooth valence density of the first run.

```
* Integrated atomic properties
# Integrable properties 1 to 4
# Id   cp   ncp   Name  Z   mult     Volume            Pop             Lap          electrons
  1    1    1      Li   3   --   1.28560307E+02  2.90878740E+00  1.72438756E+00  2.88278877E+00
  2    2    2      Li   3   --   1.38410045E+02  2.90674117E+00  1.64792273E+00  2.87762391E+00
  3    3    3      Al   13  --   1.75307980E+02  1.28161912E+01  2.82325109E+00  2.73113705E+00
  4    4    4      Al   13  --   1.74026278E+02  1.27216306E+01  2.81741075E+00  2.72986512E+00
  5    5    5      Sc   21  --   1.93654136E+02  2.04098463E+01  2.98744175E+00  1.06716501E+01
  6    6    6      Sc   21  --   1.84429990E+02  2.02179831E+01  2.90954363E+00  1.06586305E+01
  7    7    7      Br   35  --   2.01452303E+02  3.43387837E+01 -1.22446918E+00  7.10190831E+00
  8    8    8      Br   35  --   2.14962053E+02  3.39159843E+01 -1.01992925E+00  7.12143829E+00
  9    9    9      Br   35  --   2.13411554E+02  3.41461689E+01 -1.12645849E+00  7.14903416E+00
  10   10   10     Br   35  --   2.19747529E+02  3.40922664E+01 -1.05679846E+00  7.10530012E+00
  11   11   11     Br   35  --   2.30090423E+02  3.41798079E+01 -9.21624799E-01  7.18523814E+00
  12   12   12     Br   35  --   2.21990482E+02  3.48190776E+01 -1.04598175E+00  7.10965197E+00
  13   13   13     Br   35  --   2.17175212E+02  3.43023952E+01 -1.01946669E+00  7.16536213E+00
  14   14   14     Br   35  --   2.36154704E+02  3.36722874E+01 -9.29663961E-01  7.11256902E+00
  15   15   15     Br   35  --   2.08960634E+02  3.47656458E+01 -8.63132241E-01  7.15430042E+00
  16   16   16     Br   35  --   2.23023472E+02  3.43575761E+01 -9.32118949E-01  7.09855886E+00
  17   17   17     Br   35  --   2.03535125E+02  3.42229898E+01 -1.05289517E+00  7.16918024E+00
  18   18   18     Br   35  --   2.12837123E+02  3.79440374E+01 -1.09019798E+00  7.09064481E+00
  19   19   19     Br   35  --   2.35490677E+02  3.39167321E+01 -9.60568511E-01  7.11170516E+00
  20   20   20     Br   35  --   2.28545031E+02  3.37604885E+01 -8.25464434E-01  7.16571553E+00
  21   21   21     Br   35  --   2.19858781E+02  3.37458493E+01 -9.64985389E-01  7.10755079E+00
  22   22   22     Br   35  --   2.09920635E+02  3.79745186E+01 -9.33725594E-01  7.14228207E+00
  23   23   23     Br   35  --   2.22765157E+02  3.41452217E+01 -9.54270536E-01  7.10981352E+00
  24   24   24     Br   35  --   1.95987436E+02  3.40439800E+01 -1.11861295E+00  7.12829017E+00
  25   25   25     Pb   82  --   2.47631787E+02  7.94647302E+01  1.56698063E+00  1.55564518E+01
  26   26   26     Pb   82  --   2.48154018E+02  7.97160140E+01  1.56342620E+00  1.55633089E+01
------------------------------------------------------------------------------------------------
  Sum                            5.40608287E+03  8.53505735E+02 -5.02104136E-10  1.92000000E+02
```

critic2 took 32.9 s, reading the grids included, with 16 threads (AMD EPYC).

| Element | Valence | Mean N | Hirshfeld charge (e) | Bader charge (e) |
| --- | --- | --- | --- | --- |
| Li | 3 | 2.880 | +0.120 | +0.904 |
| Sc | 11 | 10.665 | +0.335 | +1.905 |
| Al | 3 | 2.731 | +0.269 | +2.305 |
| Pb | 16 | 15.560 | +0.440 | +1.231 |
| Br | 7 | 7.129 | -0.129 | -0.705 |

The nominal charges are oxidation states that were assumed with the composition, and not calculated, so they need not be this structure's. Against them the mean Bader charges are Li +0.90 for +1 (90%), Sc +1.90 for +3 (63%), Al +2.31 for +3 (77%), Pb +1.23 for +2 (62%) and Br -0.71 for -1 (71%).

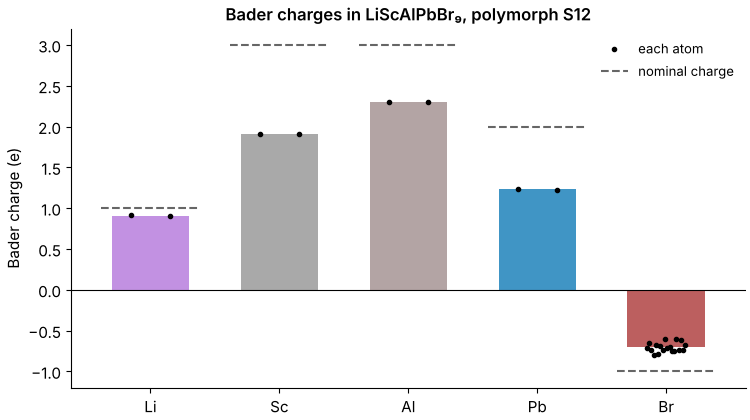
The Bader charge of each atom (dots) and each element's mean (bars), with the assumed nominal charges (dashed).

Neighbours are pairs with no third atom in the sphere that they span, and within 1.2 times either atom's nearest distance, with each distance scaled by the two covalent radii. A contact with under a fifth of the density of the densest one between the same elements is left out, as is one whose line dips twice. Along each pair's straight line the density of all electrons was interpolated, and its least value found. That lies close to the bond critical point of an unbent bond. It is low where closed shells touch, and higher where electrons are shared. Its place divides the distance into two radii.

| Pair | Distance (Å) | In the cell | Least density (e/Å³) | First radius (Å) | Second radius (Å) |
| --- | --- | --- | --- | --- | --- |
| Al1–Br6 | 2.293 | 1 | 0.432 | 0.83 | 1.47 |
| Al2–Br4 | 2.296 | 1 | 0.429 | 0.83 | 1.47 |
| Al1–Br13 | 2.306 | 1 | 0.422 | 0.83 | 1.48 |
| Al2–Br8 | 2.306 | 1 | 0.422 | 0.83 | 1.48 |
| Al2–Br17 | 2.311 | 1 | 0.418 | 0.83 | 1.48 |
| Al1–Br10 | 2.324 | 1 | 0.406 | 0.84 | 1.49 |
| Al1–Br15 | 2.327 | 1 | 0.404 | 0.84 | 1.49 |
| Al2–Br12 | 2.335 | 1 | 0.396 | 0.84 | 1.49 |
| Sc1–Br5 | 2.530 | 1 | 0.400 | 1.14 | 1.39 |
| Sc1–Br9 | 2.602 | 1 | 0.338 | 1.14 | 1.46 |
| Sc2–Br3 | 2.602 | 1 | 0.343 | 1.14 | 1.46 |
| Sc2–Br7 | 2.611 | 1 | 0.335 | 1.15 | 1.46 |
| Sc2–Br2 | 2.634 | 1 | 0.318 | 1.16 | 1.48 |
| Sc2–Br11 | 2.638 | 1 | 0.316 | 1.16 | 1.48 |
| Sc1–Br14 | 2.640 | 1 | 0.313 | 1.16 | 1.48 |
| Sc1–Br2 | 2.695 | 1 | 0.277 | 1.19 | 1.51 |
| Sc2–Br1 | 2.712 | 1 | 0.269 | 1.19 | 1.52 |
| Sc2–Br18 | 2.738 | 1 | 0.252 | 1.20 | 1.53 |
| Sc1–Br1 | 2.750 | 1 | 0.244 | 1.21 | 1.54 |
| Sc1–Br16 | 2.769 | 1 | 0.237 | 1.22 | 1.55 |
| Pb2–Br14 | 2.915 | 1 | 0.262 | 1.40 | 1.52 |
| Pb1–Br9 | 2.920 | 1 | 0.258 | 1.40 | 1.52 |
| Pb2–Br16 | 3.012 | 1 | 0.217 | 1.45 | 1.57 |
| Pb1–Br10 | 3.035 | 1 | 0.204 | 1.46 | 1.58 |
| Pb1–Br16 | 3.087 | 1 | 0.187 | 1.48 | 1.61 |
| Pb2–Br12 | 3.118 | 1 | 0.173 | 1.50 | 1.62 |
| Pb2–Br18 | 3.142 | 1 | 0.167 | 1.51 | 1.63 |
| Pb1–Br18 | 3.145 | 1 | 0.165 | 1.54 | 1.60 |
| Pb2–Br15 | 3.145 | 1 | 0.168 | 1.51 | 1.64 |
| Pb2–Br11 | 3.151 | 1 | 0.161 | 1.54 | 1.61 |
| Pb1–Br7 | 3.172 | 1 | 0.156 | 1.55 | 1.62 |
| Pb1–Br17 | 3.202 | 1 | 0.152 | 1.57 | 1.63 |
| Pb1–Br8 | 3.202 | 1 | 0.151 | 1.54 | 1.67 |
| Pb2–Br13 | 3.261 | 1 | 0.135 | 1.60 | 1.66 |
| Li2–Br3 | 2.512 | 1 | 0.114 | 0.80 | 1.71 |
| Li1–Br5 | 2.513 | 1 | 0.115 | 0.80 | 1.71 |
| Li2–Br4 | 2.513 | 1 | 0.112 | 0.80 | 1.71 |
| Li2–Br6 | 2.521 | 1 | 0.109 | 0.81 | 1.71 |
| Li2–Br11 | 2.573 | 1 | 0.095 | 0.82 | 1.75 |
| Li1–Br3 | 2.648 | 1 | 0.082 | 0.85 | 1.80 |
| Li1–Br7 | 2.716 | 1 | 0.068 | 0.87 | 1.85 |
| Li1–Br1 | 2.793 | 1 | 0.059 | 0.89 | 1.90 |
| Li1–Br18 | 2.835 | 1 | 0.051 | 0.91 | 1.93 |
| Li2–Sc2 | 3.533 | 1 | 0.061 | 0.99 | 2.54 |

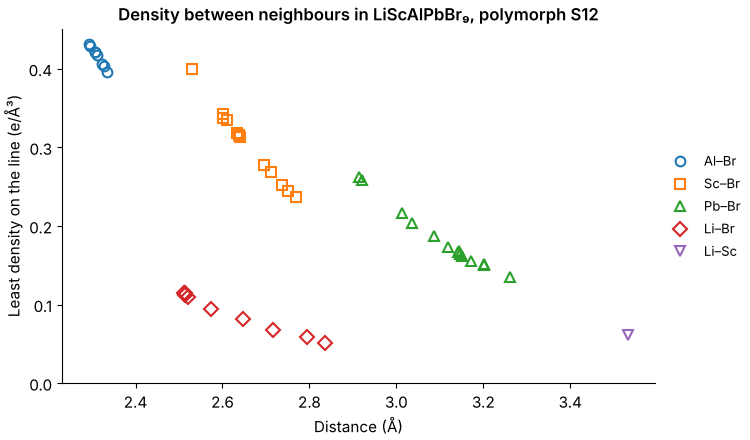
The least electron density on the straight line between each pair of neighbours, against their distance.

This is the density in e/Å³ along the densest contact of each pair of elements, against the share of the way from the first atom to the second.

| Share | Al–Br, 2.29 Å | Sc–Br, 2.53 Å | Pb–Br, 2.92 Å | Li–Br, 2.51 Å | Li–Sc, 3.53 Å |
| --- | --- | --- | --- | --- | --- |
| 0.15 | 12.4 | 7.99 | 20.4 | 1.76 | 0.431 |
| 0.20 | 3.79 | 5.3 | 8.29 | 0.553 | 0.113 |
| 0.25 | 1.25 | 2.84 | 3.24 | 0.207 | 0.0636 |
| 0.30 | 0.572 | 1.39 | 1.36 | 0.121 | 0.0619 |
| 0.35 | 0.435 | 0.713 | 0.657 | 0.121 | 0.0684 |
| 0.40 | 0.454 | 0.456 | 0.38 | 0.156 | 0.0757 |
| 0.45 | 0.528 | 0.4 | 0.278 | 0.218 | 0.082 |
| 0.50 | 0.638 | 0.445 | 0.266 | 0.313 | 0.0869 |
| 0.55 | 0.791 | 0.559 | 0.318 | 0.453 | 0.0909 |
| 0.60 | 0.996 | 0.746 | 0.434 | 0.66 | 0.0974 |
| 0.65 | 1.26 | 1.01 | 0.638 | 0.947 | 0.121 |
| 0.70 | 1.69 | 1.38 | 0.951 | 1.35 | 0.216 |
| 0.75 | 2.83 | 2.08 | 1.43 | 2.11 | 0.568 |
| 0.80 | 7.84 | 4.86 | 2.66 | 5.02 | 1.74 |
| 0.85 | 30.5 | 19.8 | 9.98 | 20.4 | 4.63 |

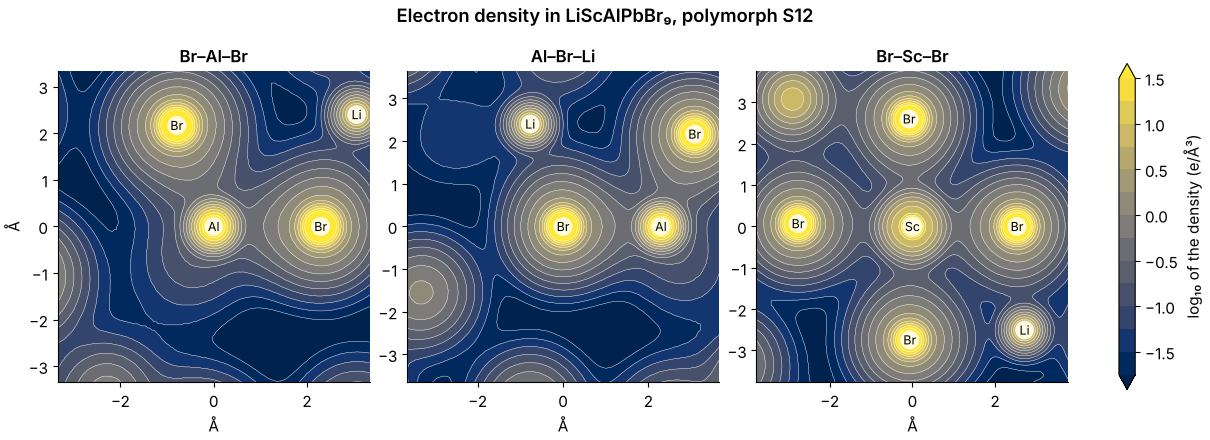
The density of all electrons in planes through Br–Al–Br, Al–Br–Li and Br–Sc–Br, with contours a quarter of a decade apart. Atoms within 0.35 Å of a plane are labelled.

The electron localisation function, ELF, is near 1 where electrons pair, 0.5 in a uniform gas, and near 0 between closed shells. It was found from the smooth valence orbitals on a grid of 48×60×70 points, so it is only qualitative near a nucleus, and means nothing inside the cores. These are its values along the same lines.

| Share | Al–Br | Sc–Br | Pb–Br | Li–Br | Li–Sc |
| --- | --- | --- | --- | --- | --- |
| 0.25 | 0.54 | 0.84 | 0.22 | 0.03 | 0.01 |
| 0.30 | 0.73 | 0.66 | 0.37 | 0.01 | 0.04 |
| 0.35 | 0.82 | 0.35 | 0.39 | 0.09 | 0.07 |
| 0.40 | 0.86 | 0.20 | 0.27 | 0.39 | 0.09 |
| 0.45 | 0.87 | 0.26 | 0.21 | 0.73 | 0.09 |
| 0.50 | 0.88 | 0.52 | 0.30 | 0.83 | 0.09 |
| 0.55 | 0.87 | 0.75 | 0.53 | 0.86 | 0.08 |
| 0.60 | 0.87 | 0.84 | 0.73 | 0.88 | 0.06 |
| 0.65 | 0.85 | 0.86 | 0.83 | 0.89 | 0.04 |
| 0.70 | 0.82 | 0.86 | 0.86 | 0.88 | 0.07 |
| 0.75 | 0.76 | 0.82 | 0.85 | 0.85 | 0.37 |

| Pair | Mean ELF where the density is least |
| --- | --- |
| Al–Br | 0.83 |
| Sc–Br | 0.19 |
| Pb–Br | 0.18 |
| Li–Br | 0.02 |
| Li–Sc | 0.03 |

Only the outer shell of Al counts in this ELF, which raises it beside that element even where a bond is ionic. A high value there doesn't show covalent bonding.

Its maxima above 0.6 that lie over 0.45 Å from every nucleus mark bonding pairs, lone pairs, or the closed outer shell of an anion or a cation. One this close to a heavy atom can lie inside its core. In a void with almost no density the function is unreliable. Those over 0.5 Å beyond the nearest atom's covalent radius aren't listed. This is the highest beside each site.

| Nearest site | ELF | Fractional position | Distance (Å) | Next nearest | Its distance (Å) |
| --- | --- | --- | --- | --- | --- |
| Br10 | 0.91 | 0.354 0.817 0.957 | 0.79 | Al1 | 2.73 |
| Br4 | 0.91 | 0.792 0.500 0.757 | 0.81 | Al2 | 2.68 |
| Br12 | 0.91 | 0.625 0.083 0.457 | 0.85 | Al2 | 2.78 |
| Br15 | 0.91 | 0.854 0.750 0.571 | 0.83 | Al1 | 2.74 |
| Br6 | 0.91 | 0.271 0.517 0.786 | 0.86 | Al1 | 2.76 |
| Br17 | 0.91 | 0.167 0.267 0.800 | 0.86 | Al2 | 2.73 |
| Br8 | 0.91 | 0.583 0.067 0.771 | 0.84 | Al2 | 2.79 |
| Br13 | 0.91 | 0.438 0.917 0.600 | 0.79 | Al1 | 2.71 |
| Br16 | 0.91 | 0.250 0.817 0.214 | 0.84 | Br14 | 3.27 |
| Br3 | 0.91 | 0.438 0.600 0.314 | 0.81 | Li1 | 2.98 |
| Br2 | 0.91 | 0.146 0.517 0.014 | 0.87 | Sc2 | 3.11 |
| Br1 | 0.91 | 0.000 0.583 0.400 | 0.81 | Sc1 | 3.15 |
| Br14 | 0.91 | 0.604 0.800 0.271 | 0.85 | Sc1 | 3.18 |
| Br9 | 0.91 | 0.667 0.783 0.857 | 0.82 | Br10 | 3.05 |
| Br7 | 0.90 | 0.375 0.117 0.186 | 0.81 | Li1 | 3.07 |
| Br5 | 0.90 | 0.542 0.450 0.957 | 0.83 | Sc1 | 3.07 |
| Br18 | 0.90 | 0.771 0.217 0.171 | 0.86 | Li1 | 2.06 |
| Br11 | 0.90 | 0.333 0.200 0.486 | 0.83 | Li2 | 2.76 |
| Sc1 | 0.88 | 0.854 0.633 0.157 | 0.50 | Br1 | 2.25 |
| Sc2 | 0.88 | 0.125 0.400 0.271 | 0.58 | Br1 | 2.14 |
| Al2 | 0.87 | 0.792 0.350 0.686 | 1.13 | Br4 | 1.17 |

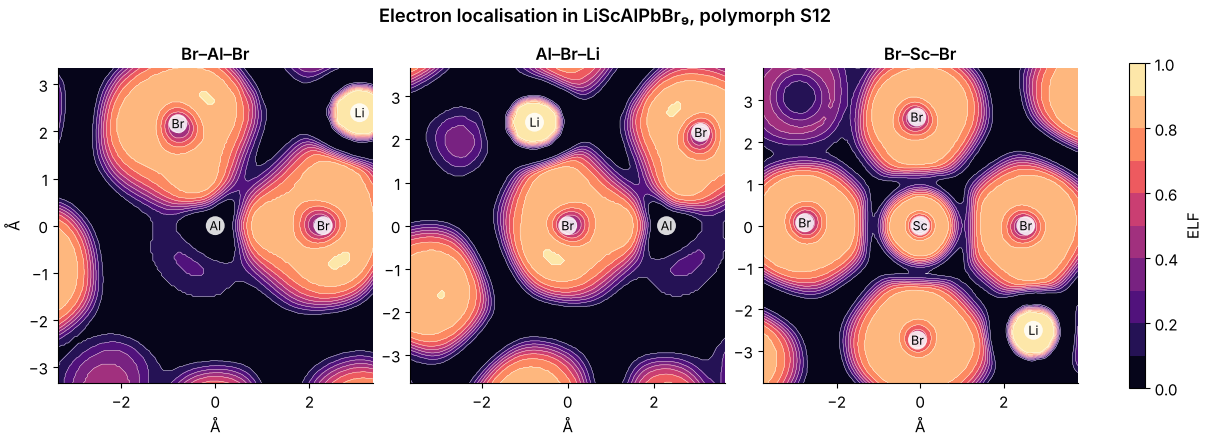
The electron localisation function of the valence electrons in planes through Br–Al–Br, Al–Br–Li and Br–Sc–Br. Atoms within 0.35 Å of a plane are labelled, and values inside their cores mean nothing. Any specks or ragged edges where the density is low are numerical noise.

VASP averages an electron's electrostatic energy in the smooth density over a small sphere round each nucleus. Between atoms of one element, a lower energy tends to bind the core electrons more tightly. It isn't a core level, which also feels exchange and correlation, and the true shape of the atom's own shells inside its sphere. So calculated core levels can split by more or less. These are VASP's values in eV, with the atoms in order of atomic number.

```
 average (electrostatic) potential at core
       1 -44.8764       2 -44.6023       3 -82.8955       4 -82.8881       5-107.5977
       6-107.7937       7 -69.2382       8 -68.9605       9 -68.8965      10 -69.0787
      11 -68.4191      12 -69.0375      13 -68.9645      14 -69.1378      15 -68.9040
      16 -69.2898      17 -68.9447      18 -69.3555      19 -69.1689      20 -68.8323
      21 -69.3183      22 -69.1413      23 -69.2323      24 -69.3561      25 -60.7487
      26 -60.7147
```

| Site | Energy at the core (eV) | Below the element's mean (eV) | Madelung potential of the Bader charges (V) | Of the nominal charges (V) |
| --- | --- | --- | --- | --- |
| Li1 | -44.876 | +0.14 | -7.39 | -8.86 |
| Li2 | -44.602 | -0.14 | -7.44 | -9.10 |
| Sc1 | -107.598 | -0.10 | -13.33 | -20.80 |
| Sc2 | -107.794 | +0.10 | -12.63 | -19.43 |
| Al1 | -82.895 | 0.00 | -17.10 | -22.64 |
| Al2 | -82.888 | 0.00 | -16.79 | -22.12 |
| Pb1 | -60.749 | +0.02 | -8.31 | -13.00 |
| Pb2 | -60.715 | -0.02 | -8.12 | -12.65 |
| Br1 | -69.238 | +0.17 | +8.40 | +12.16 |
| Br2 | -68.960 | -0.11 | +6.78 | +10.76 |
| Br3 | -68.897 | -0.17 | +7.19 | +9.45 |
| Br4 | -69.079 | +0.01 | +8.04 | +9.50 |
| Br5 | -68.419 | -0.65 | +5.51 | +7.85 |
| Br6 | -69.037 | -0.03 | +7.76 | +9.17 |
| Br7 | -68.965 | -0.11 | +5.89 | +8.85 |
| Br8 | -69.138 | +0.07 | +7.13 | +9.46 |
| Br9 | -68.904 | -0.17 | +5.10 | +8.46 |
| Br10 | -69.290 | +0.22 | +6.60 | +8.93 |
| Br11 | -68.945 | -0.13 | +7.22 | +10.49 |
| Br12 | -69.356 | +0.28 | +7.92 | +10.44 |
| Br13 | -69.169 | +0.10 | +7.23 | +9.50 |
| Br14 | -68.832 | -0.24 | +4.41 | +7.66 |
| Br15 | -69.318 | +0.25 | +7.61 | +10.25 |
| Br16 | -69.141 | +0.07 | +5.53 | +9.44 |
| Br17 | -69.232 | +0.16 | +7.56 | +10.18 |
| Br18 | -69.356 | +0.29 | +7.09 | +10.88 |

The Madelung potentials are Ewald sums over point charges at the other nuclei. A higher one binds electrons more tightly, but it leaves out the atom's own charge and the shapes of its neighbours, so it need not follow small shifts. Their energy, E = ½ Σ qV, is -4.78 eV per atom with the Bader charges and -9.57 with the nominal ones.

## Thermal expansion and heat capacity of polymorph S12

The phonons here are calculated in the learned interatomic potential that was used for the structure search.

A harmonic crystal doesn't expand. A real one does because its frequencies change with strain, so that straining it can lower the phonons' free energy at the cost of some elastic energy. Two routes are taken. The first expands to first order about the static structure, which gives every direction. The second finds the least of the free energy over several volumes, which also gives the bulk modulus against temperature, but it keeps the static shape of the cell at each volume. Neither includes the change of frequency that the phonons' own amplitudes bring.

### Polymorph S12

The structure (P1, 26 atoms) was taken from DFT and relaxed again in the learned potential, since phonons need a structure at rest in the forces that are used. Its volume went from 30.811 to 30.411 Å³ per atom, a change of −1.3%, and the furthest that an atom moved within the cell was 0.051 Å. The conventional cell is then a = 7.715, b = 9.809 and c = 10.934 Å, with α = 93.8°, β = 106.5° and γ = 91.5°.

The force constants come from moving each of the 26 atoms of the primitive cell by ±0.02 Å along three axes, in a supercell of 182 atoms whose shortest repeat is 18.3 Å. On a mesh of 10×8×8 wave vectors, which avoids Γ, the frequencies reach 13.08 THz and average 4.17 THz. As interpolated, the lowest is imaginary, at 0.23i THz, and the 0.10% of the modes that are imaginary or under 0.1 THz are left out of every sum.

The softest interpolated modes were calculated again in supercells that hold their wave vectors, which are given in the conventional cell's reciprocal axes.

| q | Atoms in the supercell | Lowest mode as interpolated (THz) | Calculated directly (THz) |
| --- | --- | --- | --- |
| (−1/6, −1/6, 0) | 156 | 0.24i | 0.33 |

The mesh's modes are spread as follows, per atom of the crystal. Each mode is divided among the elements by their shares of its kinetic energy.

| Frequency (THz) | All | Li | Al | Sc | Br | Pb |
| --- | --- | --- | --- | --- | --- | --- |
| 0.00 to 0.44 | 0.0236 | 0.0001 | 0.0006 | 0.0009 | 0.0161 | 0.0058 |
| 0.44 to 0.87 | 0.1583 | 0.0009 | 0.0039 | 0.0043 | 0.1174 | 0.0318 |
| 0.87 to 1.31 | 0.2471 | 0.0013 | 0.0054 | 0.0053 | 0.1812 | 0.0539 |
| 1.31 to 1.74 | 0.3171 | 0.0027 | 0.0061 | 0.0060 | 0.2498 | 0.0526 |
| 1.74 to 2.18 | 0.3070 | 0.0029 | 0.0042 | 0.0081 | 0.2553 | 0.0365 |
| 2.18 to 2.62 | 0.1933 | 0.0025 | 0.0018 | 0.0087 | 0.1660 | 0.0143 |
| 2.62 to 3.05 | 0.2113 | 0.0012 | 0.0038 | 0.0073 | 0.1871 | 0.0119 |
| 3.05 to 3.49 | 0.2713 | 0.0018 | 0.0088 | 0.0068 | 0.2470 | 0.0070 |
| 3.49 to 3.92 | 0.1885 | 0.0011 | 0.0054 | 0.0024 | 0.1756 | 0.0039 |
| 3.92 to 4.36 | 0.2350 | 0.0022 | 0.0011 | 0.0024 | 0.2190 | 0.0103 |
| 4.80 to 5.23 | 0.0769 | 0.0007 | 0.0000 | 0.0019 | 0.0741 | 0.0002 |
| 5.23 to 5.67 | 0.0154 | 0.0104 | 0.0000 | 0.0024 | 0.0026 | 0.0000 |
| 5.67 to 6.10 | 0.0308 | 0.0211 | 0.0000 | 0.0046 | 0.0049 | 0.0001 |
| 6.10 to 6.54 | 0.1270 | 0.0302 | 0.0002 | 0.0121 | 0.0843 | 0.0003 |
| 6.54 to 6.98 | 0.0191 | 0.0116 | 0.0000 | 0.0040 | 0.0033 | 0.0002 |
| 6.98 to 7.41 | 0.0720 | 0.0138 | 0.0001 | 0.0422 | 0.0152 | 0.0007 |
| 7.41 to 7.85 | 0.0290 | 0.0084 | 0.0001 | 0.0146 | 0.0057 | 0.0002 |
| 7.85 to 8.28 | 0.0394 | 0.0112 | 0.0002 | 0.0208 | 0.0070 | 0.0002 |
| 8.28 to 8.72 | 0.0659 | 0.0113 | 0.0002 | 0.0433 | 0.0108 | 0.0002 |
| 8.72 to 9.16 | 0.0245 | 0.0054 | 0.0002 | 0.0153 | 0.0036 | 0.0001 |
| 9.16 to 9.59 | 0.0385 | 0.0203 | 0.0003 | 0.0129 | 0.0048 | 0.0000 |
| 9.59 to 10.03 | 0.0226 | 0.0188 | 0.0010 | 0.0010 | 0.0017 | 0.0000 |
| 10.03 to 10.46 | 0.0159 | 0.0129 | 0.0009 | 0.0008 | 0.0012 | 0.0000 |
| 10.46 to 10.90 | 0.0385 | 0.0317 | 0.0019 | 0.0021 | 0.0028 | 0.0000 |
| 11.34 to 11.77 | 0.0433 | 0.0010 | 0.0344 | 0.0001 | 0.0076 | 0.0001 |
| 11.77 to 12.21 | 0.0820 | 0.0016 | 0.0657 | 0.0002 | 0.0143 | 0.0001 |
| 12.21 to 12.64 | 0.0286 | 0.0004 | 0.0231 | 0.0001 | 0.0050 | 0.0000 |
| 12.64 to 13.08 | 0.0769 | 0.0031 | 0.0613 | 0.0002 | 0.0122 | 0.0001 |

#### Heat capacity and entropy

With x = hν/kT, a mode adds k·x²eˣ/(eˣ − 1)² to the heat capacity, k[x/(eˣ − 1) − ln(1 − e⁻ˣ)] to the entropy, and hν/2 + kT ln(1 − e⁻ˣ) to the free energy. These are averaged over the mesh, and given per atom. The mean square frequency is 28.43 THz², which corresponds to a Debye temperature of (h/k)·√(5⟨ν²⟩/3) = 330 K.

| T (K) | Free energy (meV) | Energy (meV) | Entropy (k) | Cv (k) | Cv (J/(g K)) |
| --- | --- | --- | --- | --- | --- |
| 0 | 25.87 | 25.87 | 0.0000 | 0.0000 | 0.0000 |
| 30 | 25.38 | 26.78 | 0.5412 | 0.8841 | 0.0951 |
| 40 | 24.79 | 27.69 | 0.8402 | 1.1988 | 0.1289 |
| 50 | 23.94 | 28.83 | 1.1359 | 1.4515 | 0.1561 |
| 75 | 20.74 | 32.47 | 1.8146 | 1.8894 | 0.2032 |
| 100 | 16.19 | 36.86 | 2.3990 | 2.1682 | 0.2331 |
| 125 | 10.46 | 41.75 | 2.9047 | 2.3602 | 0.2538 |
| 150 | 3.72 | 46.99 | 3.3479 | 2.4976 | 0.2686 |
| 200 | −12.37 | 58.17 | 4.0928 | 2.6727 | 0.2874 |
| 250 | −31.36 | 69.92 | 4.7009 | 2.7730 | 0.2982 |
| 300 | −52.74 | 82.01 | 5.2124 | 2.8343 | 0.3048 |
| 350 | −76.17 | 94.31 | 5.6525 | 2.8741 | 0.3090 |
| 400 | −101.37 | 106.76 | 6.0381 | 2.9011 | 0.3119 |
| 450 | −128.14 | 119.30 | 6.3810 | 2.9202 | 0.3140 |
| 500 | −156.31 | 131.91 | 6.6894 | 2.9342 | 0.3155 |
| 600 | −216.34 | 157.28 | 7.2262 | 2.9528 | 0.3175 |
| 700 | −280.62 | 182.78 | 7.6823 | 2.9643 | 0.3187 |
| 800 | −348.57 | 208.36 | 8.0786 | 2.9718 | 0.3196 |
| 900 | −419.72 | 234.00 | 8.4290 | 2.9771 | 0.3201 |
| 1000 | −493.73 | 259.67 | 8.7429 | 2.9808 | 0.3205 |

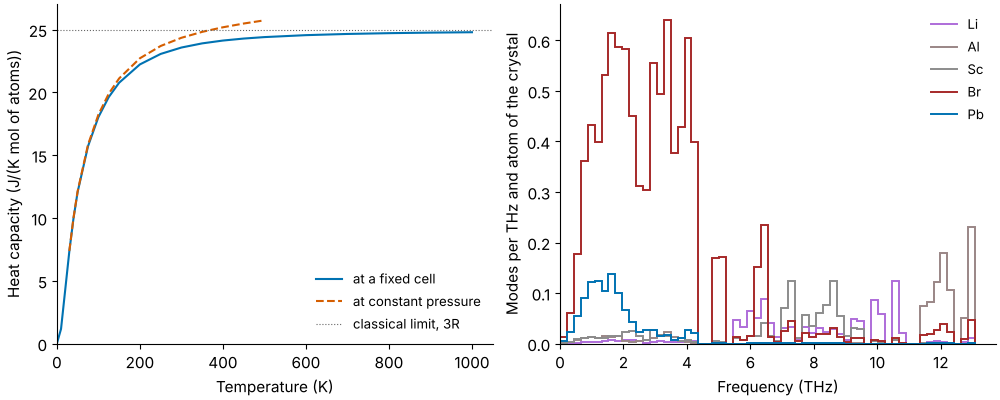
The lattice's heat capacity in S12 (left), and the density of the phonons from which it comes, divided among the elements by their shares of each mode's kinetic energy (right). The curve at constant pressure ends before the strain from warming passes 1.7% in the mean or 3% in one direction.

#### Stiffness

The cell was strained by ±0.6% in each of the six Voigt directions, with shears as engineering strains, and its atoms were relaxed each time. x, y and z are the Cartesian axes in which the conventional cell's unit vectors are a = (1.000, 0.000, 0.000), b = (−0.027, 1.000, 0.000), c = (−0.284, −0.074, 0.956). Stresses are in GPa, and positive in tension.

| Strain | xx | yy | zz | yz | xz | xy | Energy (meV/atom) | Largest shift (Å) |
| --- | --- | --- | --- | --- | --- | --- | --- | --- |
| +xx | 0.114 | 0.052 | 0.058 | −0.006 | 0.001 | −0.004 | 0.069 | 0.018 |
| −xx | −0.126 | −0.055 | −0.060 | 0.006 | −0.001 | 0.005 | 0.070 | 0.017 |
| +yy | 0.053 | 0.154 | 0.054 | 0.001 | −0.009 | 0.005 | 0.091 | 0.026 |
| −yy | −0.055 | −0.161 | −0.058 | −0.001 | 0.009 | −0.006 | 0.094 | 0.025 |
| +zz | 0.056 | 0.055 | 0.132 | −0.003 | −0.008 | −0.008 | 0.076 | 0.019 |
| −zz | −0.061 | −0.057 | −0.138 | 0.003 | 0.007 | 0.009 | 0.081 | 0.019 |
| +yz | −0.006 | 0.000 | −0.002 | 0.039 | −0.002 | −0.009 | 0.025 | 0.021 |
| −yz | 0.005 | −0.001 | 0.003 | −0.040 | 0.002 | 0.009 | 0.023 | 0.020 |
| +xz | 0.000 | −0.009 | −0.008 | −0.002 | 0.032 | −0.005 | 0.022 | 0.013 |
| −xz | −0.001 | 0.009 | 0.007 | 0.002 | −0.032 | 0.004 | 0.022 | 0.013 |
| +xy | −0.005 | 0.004 | −0.009 | −0.009 | −0.004 | 0.036 | 0.024 | 0.016 |
| −xy | 0.004 | −0.006 | 0.008 | 0.009 | 0.005 | −0.037 | 0.021 | 0.015 |

Each column of the stiffness is the difference between two such stresses over 0.012. So C₁₁ = (0.114 − (−0.126))/0.012 = 20.0 GPa. Making the matrix symmetric and giving it the relaxed structure's symmetry changes no entry by more than 0.1 GPa.

| C (GPa) | xx | yy | zz | yz | xz | xy |
| --- | --- | --- | --- | --- | --- | --- |
| xx | 20.0 | 9.0 | 9.8 | −1.0 | 0.1 | −0.7 |
| yy | 9.0 | 26.2 | 9.4 | 0.1 | −1.5 | 0.9 |
| zz | 9.8 | 9.4 | 22.5 | −0.4 | −1.3 | −1.4 |
| yz | −1.0 | 0.1 | −0.4 | 6.6 | −0.4 | −1.5 |
| xz | 0.1 | −1.5 | −1.3 | −0.4 | 5.4 | −0.8 |
| xy | −0.7 | 0.9 | −1.4 | −1.5 | −0.8 | 6.1 |

Its least eigenvalue is 4.0 GPa, so it resists every strain. Its inverse is the compliance S, and one over the sum of S's upper left nine entries is the static bulk modulus under even pressure, 13.5 GPa.

#### Grüneisen parameters

The force constants were calculated again in each of the twelve strained cells. A mode with eigenvector e and angular frequency ω then has γᵢ = −⟨e|∂D/∂εᵢ|e⟩/(2ω²) = −∂ln ω/∂εᵢ, where D is the dynamical matrix, and its volume parameter is the mean of γ along x, y and z. The optical modes at Γ are these. Modes within 0.005 THz share their mean. No separate long-range electric term is added to the phonons, so the splitting of longitudinal from transverse optical modes is missing at Γ and rough near it.

| Mode | THz | Mostly | γ xx | γ yy | γ zz | γ volume |
| --- | --- | --- | --- | --- | --- | --- |
| 4 | 0.67 | Br 95% | 2.13 | 4.48 | 2.28 | 2.96 |
| 5 | 0.73 | Br 85% | 1.08 | −0.33 | −1.58 | −0.28 |
| 6 | 0.88 | Br 62% | 0.15 | 0.69 | 2.57 | 1.14 |
| 7 | 0.94 | Br 84% | 2.80 | 0.93 | 2.45 | 2.06 |
| 8 | 1.03 | Br 77% | 1.40 | 3.92 | 1.94 | 2.42 |
| 9 | 1.11 | Br 61% | 1.10 | 1.60 | 0.66 | 1.12 |
| 10 | 1.17 | Br 74% | 1.31 | 2.28 | 1.50 | 1.70 |
| 11 | 1.21 | Pb 50% | 1.34 | 1.68 | 1.13 | 1.39 |
| 12 | 1.37 | Br 51% | 1.20 | 1.82 | 1.95 | 1.66 |
| 13 | 1.41 | Br 77% | 1.10 | 2.19 | 2.06 | 1.78 |
| 14 | 1.48 | Br 80% | 1.85 | 1.78 | 1.98 | 1.87 |
| 15 | 1.54 | Br 90% | 1.08 | 1.25 | 2.13 | 1.49 |
| 16 | 1.57 | Br 81% | 0.70 | 0.91 | 1.87 | 1.16 |
| 17 | 1.63 | Br 91% | 1.85 | 2.82 | 1.83 | 2.17 |
| 18 | 1.64 | Br 91% | 1.42 | 1.59 | 1.31 | 1.44 |
| 19 | 1.67 | Br 74% | 1.67 | 1.67 | 1.25 | 1.53 |
| 20 | 1.76 | Br 76% | 1.15 | 1.62 | 1.58 | 1.45 |
| 21 | 1.79 | Br 77% | 0.90 | 2.14 | 1.48 | 1.51 |
| 22 | 1.82 | Br 82% | 1.53 | 1.09 | 1.26 | 1.29 |
| 23 | 1.89 | Br 87% | 1.24 | 2.07 | 1.60 | 1.64 |
| 24 | 1.92 | Br 85% | 1.21 | 1.34 | 1.45 | 1.33 |
| 25 | 2.00 | Br 81% | 1.50 | 1.70 | 3.01 | 2.07 |
| 26 | 2.07 | Br 88% | 1.05 | 1.12 | 1.07 | 1.08 |
| 27 | 2.13 | Br 80% | 1.22 | 1.30 | 1.85 | 1.46 |
| 28 | 2.14 | Br 96% | 0.94 | 1.58 | 1.36 | 1.29 |
| 29 | 2.22 | Br 87% | 0.80 | 1.03 | 0.92 | 0.92 |
| 30 | 2.24 | Br 79% | 0.98 | 1.34 | 1.24 | 1.19 |
| 31 | 2.44 | Br 89% | 1.74 | 1.31 | 1.43 | 1.50 |
| 32 | 2.52 | Br 87% | 1.43 | 1.00 | 1.25 | 1.23 |
| 33 | 2.67 | Br 86% | 0.96 | 1.43 | 1.26 | 1.22 |
| 34 | 2.76 | Br 85% | 1.31 | 1.01 | 1.18 | 1.17 |
| 35 | 2.80 | Br 92% | 1.03 | 1.10 | 1.06 | 1.06 |
| 36 | 2.86 | Br 87% | 0.53 | 1.18 | 1.10 | 0.94 |
| 37 | 2.97 | Br 86% | 0.66 | 0.55 | 0.80 | 0.67 |
| 38 | 3.04 | Br 91% | 0.61 | 1.17 | 0.71 | 0.83 |
| 39 | 3.11 | Br 90% | 0.79 | 0.82 | 1.04 | 0.88 |
| 40 | 3.18 | Br 90% | 0.53 | 1.09 | 0.62 | 0.75 |
| 41 | 3.22 | Br 92% | 0.52 | 0.52 | 0.42 | 0.49 |
| 42 | 3.29 | Br 90% | 0.27 | 0.65 | 0.43 | 0.45 |
| 43 | 3.35 | Br 93% | 0.37 | 0.68 | 0.70 | 0.58 |
| 44 | 3.43 | Br 92% | 1.23 | 1.19 | 0.99 | 1.14 |
| 45 | 3.45 | Br 91% | 0.58 | 0.79 | 0.66 | 0.68 |
| 46 | 3.52 | Br 92% | 0.47 | 0.61 | 0.74 | 0.61 |
| 47 | 3.60 | Br 93% | 0.48 | 0.78 | 0.60 | 0.62 |
| 48 | 3.72 | Br 95% | 0.71 | 0.53 | 0.70 | 0.65 |
| 49 | 3.83 | Br 92% | 0.59 | 0.38 | 0.28 | 0.42 |
| 50 | 3.85 | Br 94% | 0.71 | 0.63 | 0.46 | 0.60 |
| 51 | 3.95 | Br 94% | 0.70 | 0.51 | 0.20 | 0.47 |
| 52 | 3.98 | Br 95% | 0.49 | 0.61 | 0.37 | 0.49 |
| 53 | 4.06 | Br 93% | 0.79 | 0.61 | 0.48 | 0.63 |
| 54 | 4.15 | Br 93% | 0.70 | 0.57 | 0.36 | 0.54 |
| 55 | 4.18 | Br 91% | 0.42 | 0.28 | 0.33 | 0.34 |
| 56 | 4.27 | Br 97% | 0.56 | 0.60 | 0.42 | 0.53 |
| 57 | 4.93 | Br 96% | 0.38 | 0.36 | 0.24 | 0.33 |
| 58 | 5.12 | Br 96% | 0.53 | 0.42 | 0.24 | 0.40 |
| 59 | 5.53 | Li 68% | 4.23 | 1.66 | −0.08 | 1.94 |
| 60 | 5.98 | Li 60% | 3.14 | 1.40 | 1.05 | 1.86 |
| 61 | 6.30 | Br 85% | 0.32 | 0.07 | 0.42 | 0.27 |
| 62 | 6.34 | Br 99% | 0.17 | 0.21 | 0.28 | 0.22 |
| 63 | 6.47 | Li 47% | 0.79 | −0.45 | 0.60 | 0.31 |
| 64 | 7.05 | Sc 52% | 0.42 | 0.00 | 0.43 | 0.28 |
| 65 | 7.23 | Sc 70% | 0.34 | 0.65 | 0.35 | 0.45 |
| 66 | 7.73 | Sc 44% | 0.53 | −0.06 | 0.13 | 0.20 |
| 67 | 8.31 | Sc 56% | 0.96 | 0.67 | 0.42 | 0.68 |
| 68 | 8.55 | Sc 64% | 0.37 | 0.17 | 0.44 | 0.33 |
| 69 | 8.89 | Sc 62% | 0.77 | 0.37 | 0.06 | 0.40 |
| 70 | 9.38 | Li 53% | 0.54 | −0.18 | −0.26 | 0.03 |
| 71 | 9.95 | Li 82% | 1.25 | 0.22 | 1.21 | 0.90 |
| 72 | 10.66 | Li 81% | 1.57 | 0.89 | 0.94 | 1.13 |
| 73 | 11.58 | Al 80% | 0.10 | 0.11 | 0.07 | 0.09 |
| 74 | 11.77 | Al 78% | 0.27 | −0.03 | 0.08 | 0.11 |
| 75 | 12.10 | Al 81% | −0.04 | 0.31 | 0.38 | 0.22 |
| 76 | 12.10 | Al 81% | −0.04 | 0.31 | 0.38 | 0.22 |
| 77 | 12.80 | Al 80% | 0.12 | 0.18 | 0.23 | 0.18 |
| 78 | 13.03 | Al 80% | 0.25 | 0.08 | 0.23 | 0.19 |

Over the whole mesh, with the branches numbered by frequency at each wave vector:

| Branch | Range (THz) | Mean γ | Its standard deviation | Heat capacity at 300 K (k) | Mostly |
| --- | --- | --- | --- | --- | --- |
| 1 | 0.23i to 0.68 | 3.46 | 4.42 | 0.925 | Br 70% |
| 2 | 0.08 to 0.74 | 1.98 | 0.62 | 0.996 | Br 71% |
| 3 | 0.20 to 0.85 | 2.01 | 0.76 | 0.999 | Br 74% |
| 4 | 0.64 to 0.88 | 1.96 | 0.46 | 0.999 | Br 76% |
| 5 | 0.73 to 0.94 | 1.63 | 0.53 | 0.998 | Br 77% |
| 6 | 0.84 to 1.02 | 1.72 | 0.30 | 0.998 | Br 75% |
| 7 | 0.91 to 1.11 | 1.78 | 0.34 | 0.998 | Br 73% |
| 8 | 0.97 to 1.17 | 1.78 | 0.32 | 0.998 | Br 73% |
| 9 | 1.03 to 1.21 | 1.68 | 0.33 | 0.997 | Br 73% |
| 10 | 1.09 to 1.25 | 1.66 | 0.30 | 0.997 | Br 71% |
| 11 | 1.17 to 1.31 | 1.60 | 0.28 | 0.997 | Br 73% |
| 12 | 1.24 to 1.42 | 1.78 | 0.22 | 0.996 | Br 82% |
| 13 | 1.33 to 1.45 | 1.70 | 0.21 | 0.996 | Br 80% |
| 14 | 1.38 to 1.49 | 1.69 | 0.22 | 0.996 | Br 78% |
| 15 | 1.43 to 1.54 | 1.67 | 0.18 | 0.995 | Br 80% |
| 16 | 1.50 to 1.59 | 1.56 | 0.17 | 0.995 | Br 78% |
| 17 | 1.55 to 1.65 | 1.65 | 0.19 | 0.995 | Br 77% |
| 18 | 1.60 to 1.70 | 1.67 | 0.20 | 0.994 | Br 78% |
| 19 | 1.65 to 1.74 | 1.65 | 0.19 | 0.994 | Br 80% |
| 20 | 1.72 to 1.78 | 1.45 | 0.21 | 0.994 | Br 75% |
| 21 | 1.76 to 1.82 | 1.42 | 0.14 | 0.993 | Br 80% |
| 22 | 1.80 to 1.91 | 1.60 | 0.18 | 0.993 | Br 82% |
| 23 | 1.85 to 1.96 | 1.55 | 0.15 | 0.992 | Br 85% |
| 24 | 1.91 to 2.01 | 1.44 | 0.20 | 0.992 | Br 81% |
| 25 | 1.96 to 2.07 | 1.39 | 0.18 | 0.991 | Br 85% |
| 26 | 2.03 to 2.13 | 1.31 | 0.12 | 0.991 | Br 87% |
| 27 | 2.09 to 2.20 | 1.36 | 0.15 | 0.990 | Br 86% |
| 28 | 2.14 to 2.23 | 1.33 | 0.13 | 0.990 | Br 87% |
| 29 | 2.19 to 2.29 | 1.28 | 0.15 | 0.989 | Br 85% |
| 30 | 2.24 to 2.38 | 1.22 | 0.19 | 0.989 | Br 85% |
| 31 | 2.37 to 2.45 | 1.29 | 0.14 | 0.988 | Br 85% |
| 32 | 2.50 to 2.58 | 1.09 | 0.07 | 0.986 | Br 88% |
| 33 | 2.56 to 2.68 | 1.25 | 0.10 | 0.985 | Br 85% |
| 34 | 2.67 to 2.79 | 1.29 | 0.20 | 0.984 | Br 88% |
| 35 | 2.76 to 2.89 | 1.01 | 0.21 | 0.983 | Br 88% |
| 36 | 2.86 to 2.94 | 0.86 | 0.10 | 0.982 | Br 89% |
| 37 | 2.92 to 3.01 | 0.77 | 0.12 | 0.981 | Br 89% |
| 38 | 2.97 to 3.07 | 0.69 | 0.10 | 0.981 | Br 91% |
| 39 | 3.03 to 3.16 | 0.81 | 0.09 | 0.980 | Br 90% |
| 40 | 3.13 to 3.23 | 0.58 | 0.12 | 0.979 | Br 90% |
| 41 | 3.21 to 3.29 | 0.66 | 0.13 | 0.978 | Br 91% |
| 42 | 3.24 to 3.33 | 0.62 | 0.10 | 0.977 | Br 90% |
| 43 | 3.31 to 3.39 | 0.70 | 0.09 | 0.976 | Br 91% |
| 44 | 3.36 to 3.45 | 0.82 | 0.13 | 0.976 | Br 93% |
| 45 | 3.39 to 3.49 | 0.70 | 0.12 | 0.975 | Br 92% |
| 46 | 3.49 to 3.57 | 0.62 | 0.09 | 0.974 | Br 93% |
| 47 | 3.56 to 3.66 | 0.57 | 0.06 | 0.973 | Br 93% |
| 48 | 3.68 to 3.74 | 0.59 | 0.04 | 0.971 | Br 94% |
| 49 | 3.78 to 3.88 | 0.61 | 0.06 | 0.969 | Br 93% |
| 50 | 3.84 to 3.94 | 0.55 | 0.04 | 0.968 | Br 94% |
| 51 | 3.92 to 3.96 | 0.55 | 0.05 | 0.967 | Br 95% |
| 52 | 3.98 to 4.05 | 0.54 | 0.04 | 0.966 | Br 93% |
| 53 | 4.03 to 4.11 | 0.52 | 0.05 | 0.965 | Br 93% |
| 54 | 4.09 to 4.17 | 0.55 | 0.05 | 0.964 | Br 94% |
| 55 | 4.16 to 4.28 | 0.50 | 0.06 | 0.963 | Br 91% |
| 56 | 4.23 to 4.35 | 0.43 | 0.05 | 0.962 | Br 93% |
| 57 | 4.90 to 4.94 | 0.31 | 0.02 | 0.950 | Br 96% |
| 58 | 5.09 to 5.15 | 0.36 | 0.01 | 0.946 | Br 97% |
| 59 | 5.54 to 6.03 | 1.77 | 0.13 | 0.932 | Li 70% |
| 60 | 6.00 to 6.29 | 0.91 | 0.70 | 0.922 | Br 53% |
| 61 | 6.29 to 6.35 | 0.29 | 0.14 | 0.919 | Br 91% |
| 62 | 6.33 to 6.46 | 0.46 | 0.27 | 0.918 | Br 65% |
| 63 | 6.47 to 6.84 | 0.81 | 0.44 | 0.912 | Li 56% |
| 64 | 6.99 to 7.33 | 0.33 | 0.05 | 0.898 | Sc 55% |
| 65 | 7.23 to 7.48 | 0.46 | 0.05 | 0.893 | Sc 61% |
| 66 | 7.72 to 8.00 | 0.26 | 0.15 | 0.879 | Sc 50% |
| 67 | 8.06 to 8.34 | 0.54 | 0.15 | 0.868 | Sc 55% |
| 68 | 8.38 to 8.63 | 0.31 | 0.02 | 0.859 | Sc 69% |
| 69 | 8.59 to 9.03 | 0.34 | 0.06 | 0.850 | Sc 64% |
| 70 | 9.27 to 9.51 | −0.03 | 0.04 | 0.832 | Li 53% |
| 71 | 9.94 to 10.14 | 0.84 | 0.05 | 0.811 | Li 83% |
| 72 | 10.59 to 10.71 | 1.16 | 0.02 | 0.789 | Li 82% |
| 73 | 11.49 to 11.65 | 0.13 | 0.01 | 0.758 | Al 80% |
| 74 | 11.72 to 11.92 | 0.09 | 0.03 | 0.748 | Al 79% |
| 75 | 12.07 to 12.18 | 0.20 | 0.02 | 0.738 | Al 81% |
| 76 | 12.11 to 12.33 | 0.22 | 0.03 | 0.734 | Al 81% |
| 77 | 12.79 to 12.98 | 0.18 | 0.03 | 0.710 | Al 80% |
| 78 | 12.85 to 13.08 | 0.19 | 0.02 | 0.707 | Al 80% |

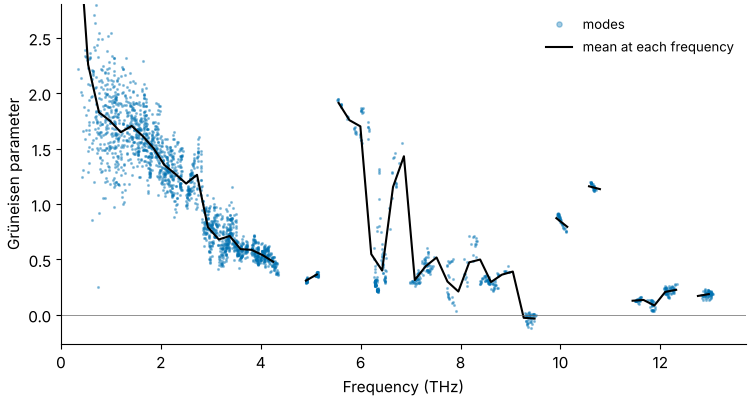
The volume Grüneisen parameters of 2,500 modes of S12 picked at random from the mesh, of which 22 lie outside the plot. A positive one softens as the crystal swells. Modes with a negative one hold 0.8% of the heat capacity at 300 K.

#### Expansion to first order

Warming at a fixed cell builds up a thermal pressure, positive in compression, whose slope with temperature is Σ c·γᵢ/V over the modes, where c is a mode's heat capacity. Letting the cell yield turns that into α = S·Σ c·γ/V. At 300 K, Cv = 2.8343 k per atom and V = 30.411 Å³ per atom, so Cv/V = 1.2868 MPa/K.

| Direction | γ, weighted by heat capacity | Thermal pressure's slope (MPa/K) | α (10⁻⁶/K) |
| --- | --- | --- | --- |
| xx | 1.138 | 1.464 | 51.12 |
| yy | 1.042 | 1.341 | 23.85 |
| zz | 0.968 | 1.246 | 24.85 |
| yz | −0.090 | −0.116 | −2.95 |
| xz | −0.059 | −0.076 | 1.04 |
| xy | 0.089 | 0.114 | 26.74 |

The first three add up to a volume coefficient of 99.8×10⁻⁶/K, and the shears are engineering strains. The tensor's principal values are 18.0, 25.2, 56.6×10⁻⁶/K. Zero-point motion alone swells the static cell by 0.66% in volume. The heat capacity at constant pressure adds T·V·α·C·α, which is 0.0932 k per atom at 300 K.

| T (K) | γ = αBV/Cv | α along a (10⁻⁶/K) | along b | along c | α volume | Volume over the static one (%) | Cp (J/(K mol of atoms)) |
| --- | --- | --- | --- | --- | --- | --- | --- |
| 30 | 1.601 | 23.05 | 11.37 | 13.30 | 47.59 | 0.723 | 7.368 |
| 40 | 1.471 | 27.42 | 14.91 | 16.80 | 59.27 | 0.777 | 10.004 |
| 50 | 1.384 | 30.86 | 17.31 | 19.22 | 67.54 | 0.841 | 12.127 |
| 75 | 1.260 | 37.28 | 20.40 | 22.60 | 80.02 | 1.027 | 15.833 |
| 100 | 1.191 | 41.61 | 21.66 | 24.28 | 86.84 | 1.236 | 18.222 |
| 125 | 1.147 | 44.56 | 22.26 | 25.28 | 91.03 | 1.459 | 19.892 |
| 150 | 1.117 | 46.58 | 22.58 | 25.95 | 93.79 | 1.690 | 21.108 |
| 200 | 1.080 | 49.03 | 22.91 | 26.75 | 97.05 | 2.168 | 22.710 |
| 250 | 1.060 | 50.35 | 23.06 | 27.19 | 98.79 | 2.658 | 23.688 |
| 300 | 1.048 | 51.13 | 23.15 | 27.46 | 99.82 | 3.155 | 24.341 |
| 350 | 1.040 | 51.62 | 23.20 | 27.63 | 100.47 | 3.656 | 24.813 |
| 400 | 1.035 | 51.95 | 23.24 | 27.74 | 100.91 | 4.159 | 25.177 |
| 450 | 1.031 | 52.18 | 23.26 | 27.82 | 101.22 | 4.665 | 25.476 |
| 500 | 1.028 | 52.35 | 23.28 | 27.88 | 101.44 | 5.171 | 25.731 |

Under 30 K the mesh is too coarse for the few modes that count. By 600 K the strain from warming has passed 1.7% in the mean or 3% in one direction, and a theory of first order gives no value.

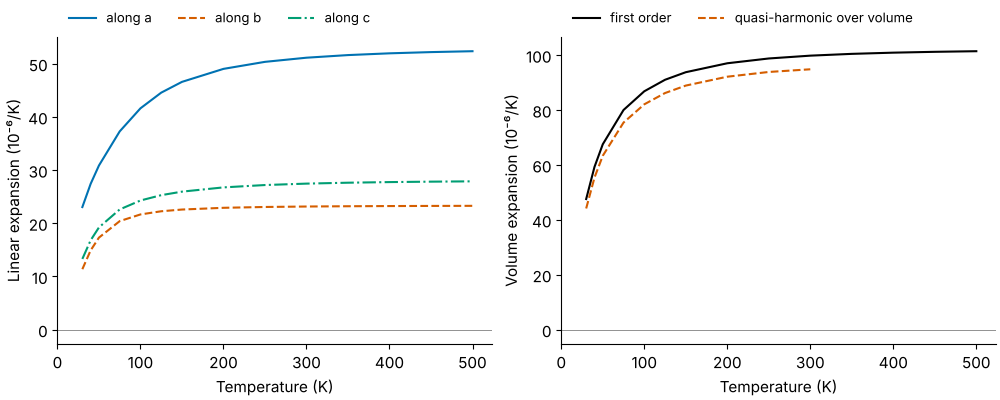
The coefficients of thermal expansion of S12, along the conventional cell's axes to first order (left) and of its volume (right). The first-order curves end before the strain from warming passes 1.7% in the mean or 3% in one direction. The quasi-harmonic curve ends where its least free energy leaves the volumes in the fit, or at 1,000 K.

#### The quasi-harmonic approximation over volume

At each of these volumes the cell's shape and the atoms were relaxed in the static potential, and the phonons were calculated again. Energies are in meV per atom, the static one being measured from the static minimum.

| Change (%) | Volume (Å³/atom) | Static energy | Static pressure (GPa) | Lowest mode (THz) | Mean (THz) | Phonons' free energy at 0 K | 300 K | 600 K | 900 K | In the fit |
| --- | --- | --- | --- | --- | --- | --- | --- | --- | --- | --- |
| −3.5 | 29.346 | 1.74 | 0.550 | 0.20i | 4.274 | 26.52 | −49.90 | −210.82 | −411.53 | yes |
| −2.0 | 29.803 | 0.54 | 0.294 | 0.22i | 4.228 | 26.23 | −51.17 | −213.29 | −415.20 | yes |
| −1.0 | 30.107 | 0.13 | 0.141 | 0.22i | 4.197 | 26.04 | −52.01 | −214.93 | −417.64 | yes |
| 0.0 | 30.411 | 0.00 | 0.000 | 0.23i | 4.170 | 25.87 | −52.73 | −216.31 | −419.68 | yes |
| 1.0 | 30.715 | 0.12 | −0.129 | 0.23i | 4.145 | 25.71 | −53.44 | −217.69 | −421.73 | yes |
| 2.0 | 31.019 | 0.48 | −0.248 | 0.24i | 4.119 | 25.55 | −54.24 | −219.23 | −424.02 | yes |
| 3.5 | 31.475 | 1.42 | −0.407 | 0.24i | 4.085 | 25.34 | −55.27 | −221.26 | −427.04 | yes |
| 5.0 | 31.931 | 2.78 | −0.544 | 0.25i | 4.053 | 25.14 | −56.23 | −223.13 | −429.82 | no |
| 7.0 | 32.540 | 5.15 | −0.695 | 0.27i | 4.013 | 24.90 | −57.57 | −225.72 | −433.66 | no |
| 9.5 | 33.300 | 8.78 | −0.828 | 0.30i | 3.977 | 24.67 | −58.93 | −228.32 | −437.46 | no |

Modes that are imaginary or under 0.1 THz are left out of the sums, and take their entropy with them. So the fit uses the longest run of volumes round the static one in which a real lowest mode keeps a third of its frequency, the share that is left out changes by under 0.05%, the cell relaxed, and the results lie on smooth curves.

The static energy is fitted by a third-order Birch–Murnaghan curve, which gives the calculated pressures within 0.01 GPa, and the phonons' free energy by a parabola, which misses it at 300 K by at most 0.054 meV per atom. Their sum F is least at the equilibrium volume. There B = V·∂²F/∂V², α = (∂s/∂V)/B with s the entropy, and Cp = Cv + T·V·B·α².

| T (K) | Volume (Å³/atom) | B (GPa) | α volume (10⁻⁶/K) | The same to first order | Cp (J/(K mol of atoms)) |
| --- | --- | --- | --- | --- | --- |
| 0 | 30.6077 | 13.4 | 0.0 | 0.0 | 0.000 |
| 50 | 30.6588 | 13.2 | 63.3 | 67.5 | 12.182 |
| 75 | 30.7126 | 13.1 | 75.4 | 80.0 | 15.872 |
| 100 | 30.7738 | 13.0 | 82.1 | 86.8 | 18.244 |
| 125 | 30.8387 | 12.8 | 86.2 | 91.0 | 19.897 |
| 150 | 30.9063 | 12.7 | 88.9 | 93.8 | 21.093 |
| 200 | 31.0468 | 12.5 | 92.2 | 97.0 | 22.656 |
| 250 | 31.1916 | 12.2 | 93.9 | 98.8 | 23.592 |
| 300 | 31.3390 | 12.0 | 94.9 | 99.8 | 24.201 |

By 350 K the least free energy has left the volumes in the fit, and no value is given.

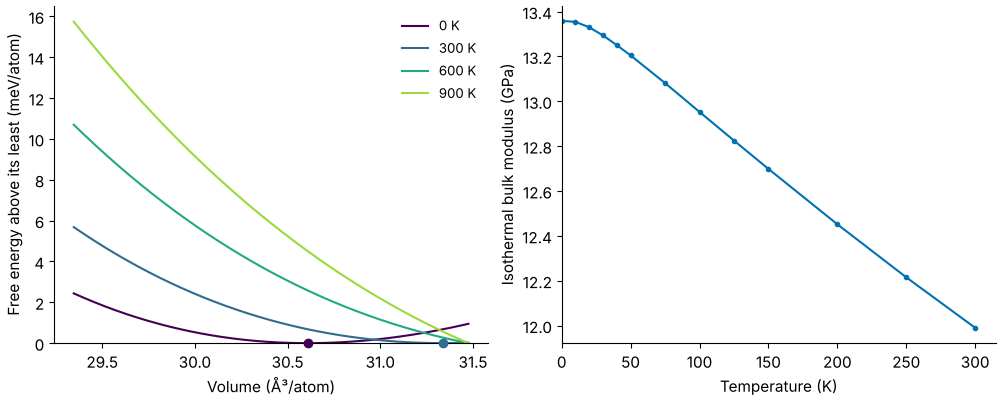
The fitted quasi-harmonic free energy of S12 against volume, each curve measured from its own lowest value, with a dot on each minimum that lies inside the range (left). The bulk modulus is the curvature at the minimum (right).

#### Error bars

The first-order calculation was repeated with a supercell of 104 atoms, a mesh of 8×6×6 and strains of ±1.0%. Its lowest mode is 0.37i THz. At 300 K the two runs give the following.

| Run | α along a (10⁻⁶/K) | along b | along c | α volume | γ = αBV/Cv | Static B (GPa) | Cp (J/(K mol of atoms)) | Entropy (J/(K mol of atoms)) |
| --- | --- | --- | --- | --- | --- | --- | --- | --- |
| Main | 51.13 | 23.15 | 27.46 | 99.82 | 1.05 | 13.50 | 24.34 | 43.34 |
| Repeated | 51.93 | 25.87 | 30.09 | 105.05 | 1.11 | 13.52 | 24.39 | 43.35 |

The fit over volume was repeated without an outer volume.

| Fit | B (GPa) | α volume (10⁻⁶/K) |
| --- | --- | --- |
| All volumes | 11.99 | 94.85 |
| Without the smallest | 11.56 | 100.82 |

The potential was tested against r²SCAN+rVV10 in a cell of 26 atoms of S12, at rest and with every atom moved at random by about 0.06 Å along each axis, one way and then the opposite way. The part of the forces that changes sign is harmonic, and the part that keeps its sign is anharmonic.

| Part | DFT's rms force (eV/Å) | The potential's over DFT's, by least squares | Rms miss |
| --- | --- | --- | --- |
| Harmonic | 0.5320 | 1.00 | 3% |
| Anharmonic | 0.1366 | 1.00 | 2% |

Scaling each set of constants to match DFT gives a further row. The expansion goes as the cubic constants over the square of the harmonic ones, γ as their plain ratio, B as the harmonic ones, and the entropy as −1.5R times their logarithm.

| Value | Source | Arithmetic | Change |
| --- | --- | --- | --- |
| Volume expansion, first order (10⁻⁶/K) | supercell, mesh and strain | 105.05 − 99.82 | 5.23 |
| Volume expansion, first order (10⁻⁶/K) | the two theories | 94.85 − 99.82 | −4.97 |
| Volume expansion, first order (10⁻⁶/K) | the potential against DFT | 99.82 × (1.00²/1.00 − 1) | 0.00 |
| Volume expansion, quasi-harmonic over volume (10⁻⁶/K) | the two theories | 99.82 − 94.85 | 4.97 |
| Volume expansion, quasi-harmonic over volume (10⁻⁶/K) | the fit's range | 100.82 − 94.85 | 5.97 |
| Volume expansion, quasi-harmonic over volume (10⁻⁶/K) | the potential against DFT | 94.85 × (1.00²/1.00 − 1) | 0.00 |
| Grüneisen parameter, αBV/Cv | supercell, mesh and strain | 1.11 − 1.05 | 0.06 |
| Grüneisen parameter, αBV/Cv | the two theories | −4.97 × 0.0105, which is BV/Cv in 10⁶ K | −0.05 |
| Grüneisen parameter, αBV/Cv | the potential against DFT | 1.05 × (1.00/1.00 − 1) | 0.00 |
| Cp (J/(K mol of atoms)) | supercell, mesh and strain | 24.39 − 24.34 | 0.05 |
| Cp (J/(K mol of atoms)) | the expansion's bar | 2 × 7.21/99.82 × 0.78, which is Cp − Cv | 0.11 |
| Vibrational entropy (J/(K mol of atoms)) | supercell, mesh and strain | 43.35 − 43.34 | 0.01 |
| Vibrational entropy (J/(K mol of atoms)) | the potential against DFT | 1.5R × ln 1.00 | 0.00 |
| Static bulk modulus (GPa) | supercell, mesh and strain | 13.52 − 13.50 | 0.02 |
| Static bulk modulus (GPa) | the potential against DFT | 13.50 × (1/1.00 − 1) | 0.00 |
| Bulk modulus, quasi-harmonic over volume (GPa) | the fit's range | 11.56 − 11.99 | −0.43 |
| Bulk modulus, quasi-harmonic over volume (GPa) | the potential against DFT | 11.99 × (1/1.00 − 1) | 0.00 |

A value's bar is the root of the sum of the squares of its changes, and at least one in the last place that is printed.

### The polymorph's values

| At 300 K | Value | Error bar | The bar covers |
| --- | --- | --- | --- |
| Volume expansion, first order (10⁻⁶/K) | 99.8 | ±7.2 | supercell, mesh and strain; the two theories; the potential against DFT |
| Volume expansion, quasi-harmonic over volume (10⁻⁶/K) | 94.9 | ±7.8 | the two theories; the fit's range; the potential against DFT |
| Grüneisen parameter, αBV/Cv | 1.05 | ±0.08 | supercell, mesh and strain; the two theories; the potential against DFT |
| Cp (J/(K mol of atoms)) | 24.34 | ±0.12 | supercell, mesh and strain; the expansion's bar |
| Vibrational entropy (J/(K mol of atoms)) | 43.34 | ±0.01 | supercell, mesh and strain; the potential against DFT |
| Static bulk modulus (GPa) | 13.5 | ±0.1 | supercell, mesh and strain; the potential against DFT |
| Bulk modulus, quasi-harmonic over volume (GPa) | 12.0 | ±0.4 | the fit's range; the potential against DFT |
| Cp (J/(g K)) | 0.315 | ±0.002 | supercell, mesh and strain; the expansion's bar |
| Debye temperature of the hot limit, from the mean square frequency (K) | 330 | not calculated | nothing |

The linear expansion of S12 at 300 K, to first order and in 10⁻⁶/K, is:

| Run | Along a | Along b | Along c | Least principal value | Middle | Greatest |
| --- | --- | --- | --- | --- | --- | --- |
| Main | 51.1 | 23.2 | 27.5 | 18.0 | 25.2 | 56.6 |
| Repeated with other settings | 51.9 | 25.9 | 30.1 | 19.5 | 27.2 | 58.4 |

As a test, six supercells were drawn from the harmonic phonons' own distribution of displacements, with zero-point motion. This is the rms force that the harmonic constants miss in them, as a share of the whole, at the first of 100, 300 and 600 K where it passes 40%. A large share need not shift an element's mean frequency much.

| T (K) | All atoms of S12 | Li | Al | Sc | Br | Pb |
| --- | --- | --- | --- | --- | --- | --- |
| 300 | 32% | 47% | 26% | 27% | 34% | 39% |
| 600 | 44% | 63% | 36% | 39% | 44% | 52% |

No bar covers anharmonicity beyond the quasi-harmonic level or the functional's error. The test against DFT enters only as overall ratios of the forces in a fixed cell, and strains nothing, so the potential's error can be far over these bars, most of all in the bulk modulus. With the force constants interpolated between the supercell's own wave vectors, S12 has imaginary modes down to 0.24i THz, which are left out of any sum that meets them. At q = (−1/6, −1/6, 0) in the conventional cell's reciprocal axes, interpolation gives 0.24i THz, and a supercell that holds that wave vector gives 0.33 THz. So that mode is an artefact of the interpolation. In S12 44% of the rms force at 600 K isn't harmonic, so its values at that temperature and above are rough. For Li in S12 47% of the rms force isn't harmonic at 300 K, so that element's motion is rough from there. No separate long-range electric term is added to the phonons, so the splitting of longitudinal from transverse optical modes is missing at Γ and rough near it. Values above room temperature assume that the phase survives.

## Thermal conductivity of the lattice of polymorph S12

The phonons here are calculated in the learned interatomic potential that was used for the structure search.

Phonons carry heat in two ways. Each mode travels as a particle until it is scattered, which gives κ = Σ c·v·v·τ/V from its heat capacity c, group velocity v and lifetime τ. Where branches lie closer together than their widths, heat also passes between them like a wave. That second part, the coherence, comes from the terms of the Green–Kubo formula that join two different branches at one wave vector, each weighted by a Lorentzian of their difference in frequency with the sum of their widths. It is negligible in simple crystals, but its share grows with temperature, and it can dominate in large or soft cells. Both need the modes' widths, and so the cubic part of the energy.

### Polymorph S12

The structure (26 atoms in the primitive cell) is at rest in the potential, and its harmonic constants come from a supercell of 182 atoms.

#### How anharmonic it is

Six supercells were drawn at each temperature from the harmonic phonons' own distribution of displacements, with zero-point motion and without modes under 0.3 THz. The measure is the rms of the force that the harmonic constants miss, over the rms of the whole force. Perturbation theory is taken here to be rough where that passes 0.4.

| T (K) | All atoms | Li | Al | Sc | Br | Pb |
| --- | --- | --- | --- | --- | --- | --- |
| 100 | 0.190 | 0.312 | 0.163 | 0.171 | 0.198 | 0.223 |
| 300 | 0.323 | 0.469 | 0.257 | 0.274 | 0.336 | 0.393 |
| 600 | 0.443 | 0.631 | 0.357 | 0.391 | 0.444 | 0.521 |

#### Third-order force constants

Each atom of the primitive cell was moved by ±0.03 Å along each axis, together with each atom within 6.82 Å of it, in a supercell of 104 atoms. That took 41,904 supercells. From the force F on a third atom, Φ = −[F(+,+) − F(+,−) − F(−,+) + F(−,−)]/(4h²), where h is the step. The constants were kept for the 28,106 ordered sets of three atoms, the first in the primitive cell, that all lie within that range of one another. They should not depend on the order of the three, and averaging over the orders changed them by 1.02%. They should also sum to zero over any one atom, since moving the whole crystal costs nothing. The cut-off breaks that rule slightly, and restoring it changed them by 0.87%.

#### Widths

A mode decays into two others, or merges with one, at a rate given by the golden rule, and its width is that rate over 2π. The sum runs over a mesh of 240 wave vectors, of which 122 are distinct, with tetrahedra for the conservation of energy. Natural isotopes add a width that doesn't depend on temperature. Widths here are full widths in THz, and a lifetime is τ = 1/(2π × width). These are the optical modes at Γ. The rule fails for a mode that is wider than its frequency, and overstates the isotopes' width in a flat branch. No separate long-range electric term is added to the phonons, so the splitting of longitudinal from transverse optical modes is missing at Γ and rough near it.

| Mode | THz | Width at 100 K | 300 K | 600 K | From isotopes | Lifetime at 300 K (ps) |
| --- | --- | --- | --- | --- | --- | --- |
| 4 | 0.67 | 0.0260 | 0.0806 | 0.1619 | 0.0000 | 1.97 |
| 5 | 0.73 | 0.0136 | 0.0433 | 0.0873 | 0.0000 | 3.67 |
| 6 | 0.88 | 0.0144 | 0.0466 | 0.0940 | 0.0001 | 3.41 |
| 7 | 0.94 | 0.0206 | 0.0643 | 0.1292 | 0.0001 | 2.47 |
| 8 | 1.03 | 0.0174 | 0.0549 | 0.1105 | 0.0001 | 2.89 |
| 9 | 1.11 | 0.0215 | 0.0686 | 0.1380 | 0.0001 | 2.32 |
| 10 | 1.17 | 0.0226 | 0.0715 | 0.1439 | 0.0001 | 2.22 |
| 11 | 1.21 | 0.0231 | 0.0729 | 0.1467 | 0.0001 | 2.18 |
| 12 | 1.37 | 0.0318 | 0.1012 | 0.2037 | 0.0001 | 1.57 |
| 13 | 1.41 | 0.0255 | 0.0820 | 0.1652 | 0.0002 | 1.94 |
| 14 | 1.48 | 0.0362 | 0.1142 | 0.2299 | 0.0001 | 1.39 |
| 15 | 1.54 | 0.0242 | 0.0773 | 0.1557 | 0.0003 | 2.05 |
| 16 | 1.57 | 0.0217 | 0.0714 | 0.1445 | 0.0001 | 2.22 |
| 17 | 1.63 | 0.0290 | 0.0980 | 0.1989 | 0.0004 | 1.62 |
| 18 | 1.64 | 0.0273 | 0.0862 | 0.1735 | 0.0001 | 1.84 |
| 19 | 1.67 | 0.0256 | 0.0825 | 0.1666 | 0.0003 | 1.92 |
| 20 | 1.76 | 0.0321 | 0.1009 | 0.2027 | 0.0003 | 1.57 |
| 21 | 1.79 | 0.0339 | 0.1059 | 0.2127 | 0.0007 | 1.49 |
| 22 | 1.82 | 0.0342 | 0.1106 | 0.2233 | 0.0003 | 1.44 |
| 23 | 1.89 | 0.0436 | 0.1377 | 0.2771 | 0.0003 | 1.15 |
| 24 | 1.92 | 0.0280 | 0.0898 | 0.1811 | 0.0007 | 1.76 |
| 25 | 2.00 | 0.0429 | 0.1355 | 0.2726 | 0.0003 | 1.17 |
| 26 | 2.07 | 0.0298 | 0.0953 | 0.1921 | 0.0009 | 1.65 |
| 27 | 2.13 | 0.0488 | 0.1562 | 0.3148 | 0.0008 | 1.01 |
| 28 | 2.14 | 0.0284 | 0.0899 | 0.1809 | 0.0010 | 1.75 |
| 29 | 2.22 | 0.0378 | 0.1199 | 0.2413 | 0.0007 | 1.32 |
| 30 | 2.24 | 0.0431 | 0.1405 | 0.2841 | 0.0005 | 1.13 |
| 31 | 2.44 | 0.0547 | 0.1685 | 0.3384 | 0.0004 | 0.942 |
| 32 | 2.52 | 0.0484 | 0.1534 | 0.3089 | 0.0018 | 1.03 |
| 33 | 2.67 | 0.0460 | 0.1406 | 0.2819 | 0.0003 | 1.13 |
| 34 | 2.76 | 0.0529 | 0.1611 | 0.3231 | 0.0012 | 0.981 |
| 35 | 2.80 | 0.0471 | 0.1443 | 0.2894 | 0.0006 | 1.10 |
| 36 | 2.86 | 0.0597 | 0.1820 | 0.3650 | 0.0025 | 0.863 |
| 37 | 2.97 | 0.0409 | 0.1256 | 0.2521 | 0.0020 | 1.25 |
| 38 | 3.04 | 0.0468 | 0.1426 | 0.2859 | 0.0027 | 1.10 |
| 39 | 3.11 | 0.0445 | 0.1377 | 0.2765 | 0.0016 | 1.14 |
| 40 | 3.18 | 0.0507 | 0.1592 | 0.3204 | 0.0018 | 0.989 |
| 41 | 3.22 | 0.0328 | 0.1036 | 0.2088 | 0.0051 | 1.46 |
| 42 | 3.29 | 0.0430 | 0.1332 | 0.2679 | 0.0016 | 1.18 |
| 43 | 3.35 | 0.0518 | 0.1578 | 0.3167 | 0.0053 | 0.976 |
| 44 | 3.43 | 0.0621 | 0.2035 | 0.4121 | 0.0031 | 0.770 |
| 45 | 3.45 | 0.0459 | 0.1413 | 0.2839 | 0.0016 | 1.11 |
| 46 | 3.52 | 0.0568 | 0.1711 | 0.3429 | 0.0061 | 0.898 |
| 47 | 3.60 | 0.0481 | 0.1456 | 0.2919 | 0.0028 | 1.07 |
| 48 | 3.72 | 0.0535 | 0.1565 | 0.3123 | 0.0066 | 0.976 |
| 49 | 3.83 | 0.0545 | 0.1612 | 0.3225 | 0.0029 | 0.970 |
| 50 | 3.85 | 0.0569 | 0.1767 | 0.3554 | 0.0026 | 0.888 |
| 51 | 3.95 | 0.0436 | 0.1388 | 0.2800 | 0.0185 | 1.01 |
| 52 | 3.98 | 0.0487 | 0.1478 | 0.2965 | 0.0003 | 1.07 |
| 53 | 4.06 | 0.0703 | 0.2148 | 0.4314 | 0.0076 | 0.715 |
| 54 | 4.15 | 0.0690 | 0.2092 | 0.4197 | 0.0068 | 0.737 |
| 55 | 4.18 | 0.0607 | 0.1762 | 0.3516 | 0.0030 | 0.888 |
| 56 | 4.27 | 0.0396 | 0.1270 | 0.2567 | 0.0049 | 1.21 |
| 57 | 4.93 | 0.0355 | 0.1130 | 0.2280 | 0.0157 | 1.24 |
| 58 | 5.12 | 0.0510 | 0.1588 | 0.3195 | 0.0198 | 0.891 |
| 59 | 5.53 | 0.4301 | 1.3686 | 2.7588 | 0.0000 | 0.116 |
| 60 | 5.98 | 0.3329 | 1.0101 | 2.0251 | 0.0002 | 0.158 |
| 61 | 6.30 | 0.0276 | 0.0857 | 0.1728 | 0.0444 | 1.22 |
| 62 | 6.34 | 0.0133 | 0.0365 | 0.0724 | 0.1414 | 0.895 |
| 63 | 6.47 | 0.1068 | 0.3685 | 0.7553 | 0.0000 | 0.432 |
| 64 | 7.05 | 0.1491 | 0.4382 | 0.8767 | 0.0151 | 0.351 |
| 65 | 7.23 | 0.1182 | 0.3354 | 0.6676 | 0.0007 | 0.474 |
| 66 | 7.73 | 0.2160 | 0.6531 | 1.3099 | 0.0072 | 0.241 |
| 67 | 8.31 | 0.2140 | 0.5970 | 1.1875 | 0.0457 | 0.248 |
| 68 | 8.55 | 0.1213 | 0.3354 | 0.6657 | 0.0241 | 0.443 |
| 69 | 8.89 | 0.2373 | 0.6044 | 1.1871 | 0.0132 | 0.258 |
| 70 | 9.38 | 0.1995 | 0.5131 | 1.0080 | 0.4619 | 0.163 |
| 71 | 9.95 | 0.2273 | 0.6110 | 1.2092 | 1.3710 | 0.0803 |
| 72 | 10.66 | 0.2193 | 0.5666 | 1.1148 | the rule fails | none |
| 73 | 11.58 | 0.0363 | 0.1148 | 0.2316 | 0.0027 | 1.35 |
| 74 | 11.77 | 0.0601 | 0.1636 | 0.3238 | 0.0018 | 0.962 |
| 75 | 12.10 | 0.0315 | 0.0951 | 0.1905 | 0.0041 | 1.60 |
| 76 | 12.10 | 0.0405 | 0.1162 | 0.2313 | 0.0024 | 1.34 |
| 77 | 12.80 | 0.0695 | 0.1665 | 0.3232 | 0.0006 | 0.953 |
| 78 | 13.03 | 0.1426 | 0.3242 | 0.6249 | 0.0080 | 0.479 |

Over the whole mesh at 300 K, with the branches numbered by frequency and the means weighted by heat capacity:

| Branch | Mean THz | Heat capacity (kJ/(m³ K)) | Mean speed (km/s) | Mean width (THz) | Particle conductivity (mW/(m K)) |
| --- | --- | --- | --- | --- | --- |
| 1 | 0.46 | 16.2 | 1.065 | 0.0378 | 44.7 |
| 2 | 0.55 | 17.4 | 0.851 | 0.0318 | 45.4 |
| 3 | 0.68 | 17.4 | 0.629 | 0.0429 | 25.7 |
| 4 | 0.77 | 17.4 | 0.433 | 0.0484 | 4.7 |
| 5 | 0.84 | 17.4 | 0.379 | 0.0460 | 3.7 |
| 6 | 0.92 | 17.4 | 0.350 | 0.0498 | 3.0 |
| 7 | 0.99 | 17.4 | 0.377 | 0.0555 | 3.2 |
| 8 | 1.06 | 17.4 | 0.381 | 0.0564 | 3.1 |
| 9 | 1.11 | 17.4 | 0.353 | 0.0611 | 2.4 |
| 10 | 1.18 | 17.4 | 0.297 | 0.0636 | 1.6 |
| 11 | 1.24 | 17.4 | 0.288 | 0.0700 | 1.3 |
| 12 | 1.33 | 17.4 | 0.275 | 0.0746 | 1.2 |
| 13 | 1.39 | 17.4 | 0.231 | 0.0823 | 0.8 |
| 14 | 1.44 | 17.4 | 0.218 | 0.0840 | 0.6 |
| 15 | 1.50 | 17.4 | 0.218 | 0.0819 | 0.6 |
| 16 | 1.55 | 17.4 | 0.200 | 0.0820 | 0.6 |
| 17 | 1.61 | 17.4 | 0.201 | 0.0895 | 0.5 |
| 18 | 1.66 | 17.4 | 0.168 | 0.0922 | 0.4 |
| 19 | 1.70 | 17.4 | 0.167 | 0.0942 | 0.3 |
| 20 | 1.75 | 17.3 | 0.145 | 0.0946 | 0.2 |
| 21 | 1.79 | 17.3 | 0.127 | 0.1009 | 0.2 |
| 22 | 1.84 | 17.3 | 0.174 | 0.1020 | 0.3 |
| 23 | 1.91 | 17.3 | 0.185 | 0.1019 | 0.4 |
| 24 | 1.96 | 17.3 | 0.202 | 0.1075 | 0.4 |
| 25 | 2.02 | 17.3 | 0.217 | 0.1120 | 0.5 |
| 26 | 2.08 | 17.3 | 0.195 | 0.1090 | 0.4 |
| 27 | 2.14 | 17.3 | 0.178 | 0.1242 | 0.3 |
| 28 | 2.18 | 17.3 | 0.177 | 0.1287 | 0.3 |
| 29 | 2.24 | 17.3 | 0.158 | 0.1343 | 0.2 |
| 30 | 2.32 | 17.3 | 0.231 | 0.1391 | 0.4 |
| 31 | 2.40 | 17.2 | 0.145 | 0.1489 | 0.2 |
| 32 | 2.54 | 17.2 | 0.140 | 0.1541 | 0.1 |
| 33 | 2.62 | 17.2 | 0.186 | 0.1587 | 0.2 |
| 34 | 2.73 | 17.2 | 0.173 | 0.1654 | 0.2 |
| 35 | 2.84 | 17.2 | 0.191 | 0.1760 | 0.2 |
| 36 | 2.91 | 17.2 | 0.167 | 0.1521 | 0.2 |
| 37 | 2.96 | 17.1 | 0.173 | 0.1508 | 0.2 |
| 38 | 3.03 | 17.1 | 0.170 | 0.1474 | 0.2 |
| 39 | 3.09 | 17.1 | 0.179 | 0.1508 | 0.2 |
| 40 | 3.19 | 17.1 | 0.145 | 0.1291 | 0.2 |
| 41 | 3.24 | 17.1 | 0.123 | 0.1367 | 0.1 |
| 42 | 3.30 | 17.1 | 0.123 | 0.1301 | 0.1 |
| 43 | 3.35 | 17.1 | 0.108 | 0.1491 | 0.1 |
| 44 | 3.40 | 17.0 | 0.144 | 0.1671 | 0.1 |
| 45 | 3.45 | 17.0 | 0.153 | 0.1685 | 0.2 |
| 46 | 3.52 | 17.0 | 0.137 | 0.1829 | 0.1 |
| 47 | 3.61 | 17.0 | 0.173 | 0.1501 | 0.2 |
| 48 | 3.71 | 17.0 | 0.100 | 0.1489 | 0.1 |
| 49 | 3.84 | 16.9 | 0.131 | 0.1650 | 0.1 |
| 50 | 3.90 | 16.9 | 0.144 | 0.1687 | 0.1 |
| 51 | 3.94 | 16.9 | 0.076 | 0.1817 | 0.0 |
| 52 | 4.01 | 16.9 | 0.105 | 0.1803 | 0.1 |
| 53 | 4.07 | 16.9 | 0.121 | 0.2011 | 0.1 |
| 54 | 4.14 | 16.8 | 0.143 | 0.2066 | 0.1 |
| 55 | 4.21 | 16.8 | 0.170 | 0.2182 | 0.1 |
| 56 | 4.30 | 16.8 | 0.195 | 0.1553 | 0.3 |
| 57 | 4.92 | 16.6 | 0.061 | 0.1523 | 0.0 |
| 58 | 5.13 | 16.5 | 0.094 | 0.1447 | 0.1 |
| 59 | 5.76 | 16.3 | 0.718 | 1.4979 | 0.4 |
| 60 | 6.21 | 16.1 | 0.373 | 0.5944 | 0.3 |
| 61 | 6.32 | 16.0 | 0.096 | 0.1929 | 0.1 |
| 62 | 6.38 | 16.0 | 0.249 | 0.4707 | 0.2 |
| 63 | 6.59 | 15.9 | 0.489 | 0.9713 | 0.3 |
| 64 | 7.14 | 15.7 | 0.443 | 0.4023 | 0.5 |
| 65 | 7.33 | 15.6 | 0.374 | 0.5684 | 0.2 |
| 66 | 7.83 | 15.3 | 0.497 | 0.6993 | 0.4 |
| 67 | 8.22 | 15.2 | 0.424 | 0.6034 | 0.4 |
| 68 | 8.52 | 15.0 | 0.347 | 0.3148 | 0.5 |
| 69 | 8.79 | 14.8 | 0.601 | 0.5534 | 0.7 |
| 70 | 9.38 | 14.5 | 0.322 | 0.8177 | 0.1 |
| 71 | 10.02 | 14.2 | 0.258 | 1.4692 | 0.0 |
| 72 | 10.65 | 13.8 | 0.154 | the rule fails | 0.0 |
| 73 | 11.55 | 13.2 | 0.198 | 0.1440 | 0.2 |
| 74 | 11.83 | 13.1 | 0.292 | 0.1318 | 0.5 |
| 75 | 12.12 | 12.9 | 0.174 | 0.1121 | 0.2 |
| 76 | 12.24 | 12.8 | 0.278 | 0.1228 | 0.5 |
| 77 | 12.89 | 12.4 | 0.313 | 0.2266 | 0.4 |
| 78 | 12.98 | 12.3 | 0.280 | 0.2749 | 0.2 |

The heat capacity comes to 1.29 MJ/(m³ K), and the last column to 0.158 W/(m K). The mean mode moves at 0.25 km/s and has a width of 0.24 THz, against a mean spacing between branches of 13.08/78 = 0.17 THz. Weighted by the particle conductivity, the median speed is 1.26 km/s, the median lifetime 5.6 ps and the median mean free path 7.6 nm.

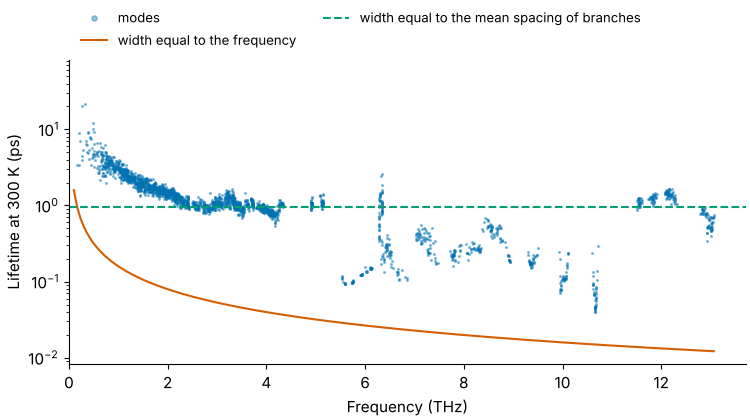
The lifetimes at 300 K of 2,500 modes of S12, picked at random from the mesh's distinct wave vectors. Modes below the dashed line overlap their neighbours, as do some above it where branches crowd. Below the solid line a mode would hardly oscillate, and none of those drawn lies there. The short lifetimes in flat branches from 10.7 THz up are probably artefacts of the rule for isotopes, which fails there.

#### The conductivity

Conductivities are in W/(m K). x, y and z are the Cartesian axes in which the conventional cell's unit vectors are a = (1.000, 0.000, 0.000), b = (−0.027, 1.000, 0.000), c = (−0.284, −0.074, 0.956).

| T (K) | xx | yy | zz | yz | xz | xy | Mean as particles | Mean between branches | Mean in total | Width ÷ frequency, capped at 100%, mean by heat capacity |
| --- | --- | --- | --- | --- | --- | --- | --- | --- | --- | --- |
| 50 | 0.944 | 0.854 | 1.434 | −0.131 | −0.147 | −0.184 | 1.045 | 0.032 | 1.077 | 0.8% |
| 100 | 0.490 | 0.464 | 0.705 | −0.069 | −0.068 | −0.088 | 0.481 | 0.072 | 0.553 | 1.8% |
| 150 | 0.373 | 0.363 | 0.505 | −0.051 | −0.045 | −0.062 | 0.316 | 0.098 | 0.414 | 2.7% |
| 200 | 0.322 | 0.320 | 0.414 | −0.042 | −0.034 | −0.049 | 0.236 | 0.116 | 0.352 | 3.6% |
| 300 | 0.275 | 0.283 | 0.332 | −0.034 | −0.023 | −0.038 | 0.158 | 0.139 | 0.296 | 5.4% |
| 400 | 0.254 | 0.267 | 0.295 | −0.030 | −0.017 | −0.032 | 0.118 | 0.154 | 0.272 | 7.2% |
| 500 | 0.242 | 0.260 | 0.276 | −0.028 | −0.014 | −0.028 | 0.095 | 0.165 | 0.260 | 9.0% |
| 600 | 0.236 | 0.257 | 0.265 | −0.026 | −0.011 | −0.026 | 0.079 | 0.174 | 0.253 | 10.8% |
| 750 | 0.231 | 0.256 | 0.256 | −0.024 | −0.009 | −0.023 | 0.063 | 0.184 | 0.248 | 13.5% |
| 900 | 0.230 | 0.256 | 0.252 | −0.022 | −0.007 | −0.020 | 0.053 | 0.193 | 0.246 | 16.1% |

At 300 K the principal values are 0.226, 0.314 and 0.350, and the terms between branches give 47% of the mean. From 300 to 600 K the mean goes as T to the power −0.23, where particles with a classical heat capacity would give −1. The value at 50 K hangs on few modes, and is the least sure.

With the heat capacity C, the mean conductivity gives the diffusivity κ/C, which sets how fast a change of temperature spreads, and the effusivity √(κC), which sets how much heat a surface takes up.

| T (K) | κ (W/(m K)) | C (MJ/(m³ K)) | Diffusivity (mm²/s) | Effusivity (W √s/(m² K)) |
| --- | --- | --- | --- | --- |
| 100 | 0.553 | 0.984 | 0.562 | 740 |
| 300 | 0.296 | 1.29 | 0.230 | 620 |
| 600 | 0.253 | 1.34 | 0.189 | 580 |

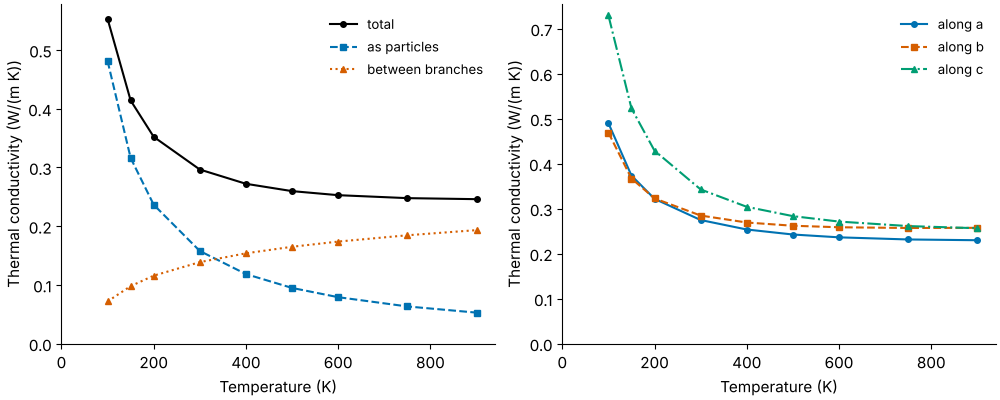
The lattice's thermal conductivity of S12, from the first run (on a mesh, with Lorentzian lines), as the mean over directions with its two parts (left), and in total along the conventional cell's axes (right).

#### Which phonons carry it

| Frequency (THz) | Particle conductivity at 300 K (mW/(m K)) |
| --- | --- |
| 0.00 to 0.65 | 110.7 |
| 0.65 to 1.31 | 28.4 |
| 1.31 to 1.96 | 6.2 |
| 1.96 to 2.62 | 2.6 |
| 2.62 to 3.27 | 1.8 |
| 3.27 to 3.92 | 1.1 |
| 3.92 to 4.58 | 0.7 |
| 4.58 to 5.23 | 0.1 |
| 5.23 to 5.88 | 0.2 |
| 5.88 to 6.54 | 0.8 |
| 6.54 to 7.19 | 0.5 |
| 7.19 to 7.85 | 0.5 |
| 7.85 to 8.50 | 0.9 |
| 8.50 to 9.15 | 0.8 |
| 9.15 to 9.81 | 0.1 |
| 9.81 to 10.46 | 0.0 |
| 10.46 to 11.12 | 0.0 |
| 11.12 to 11.77 | 0.3 |
| 11.77 to 12.42 | 1.2 |
| 12.42 to 13.08 | 0.6 |

| Mean free path up to (nm) | Share of the particle conductivity |
| --- | --- |
| 0.12 | 0.9% |
| 0.24 | 4.2% |
| 0.48 | 9.2% |
| 0.96 | 13.9% |
| 1.9 | 22.8% |
| 3.9 | 32.9% |
| 7.7 | 50.6% |
| 15 | 69.8% |
| 31 | 88.4% |

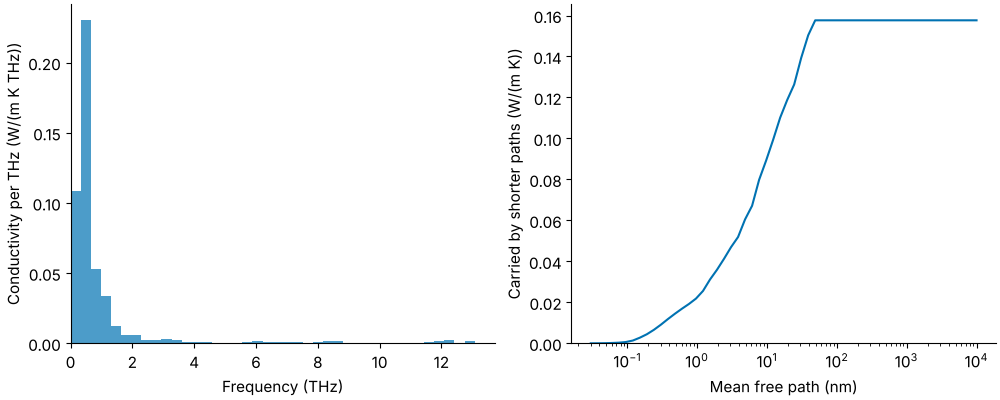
Which phonons of S12 carry the particle part of the conductivity at 300 K, by frequency (left) and accumulated over mean free path (right). Half of it comes from under 0.5 THz, and half from paths shorter than 7.6 nm.

Walls a distance L apart add a rate of about v/L to each mode. This is the mean conductivity with them, taking the terms between branches as unchanged, beside that of an isotopically pure crystal.

| T (K) | Large crystal | L = 10 nm | L = 30 nm | L = 100 nm | L = 1,000 nm | No isotopes |
| --- | --- | --- | --- | --- | --- | --- |
| 100 | 0.553 | 0.243 | 0.336 | 0.435 | 0.534 | 0.555 |
| 300 | 0.296 | 0.229 | 0.258 | 0.280 | 0.294 | 0.297 |
| 600 | 0.253 | 0.229 | 0.241 | 0.248 | 0.252 | 0.253 |

#### Convergence

At 300 K, as means over directions in W/(m K):

| Run | Wave vectors | Range of the constants (Å) | As particles | Between branches | Total |
| --- | --- | --- | --- | --- | --- |
| Main | 240 | 6.82 | 0.158 | 0.139 | 0.296 |
| Coarser mesh | 96 | 6.82 | 0.129 | 0.141 | 0.270 |
| Coarser mesh and shorter range | 96 | 5.60 | 0.124 | 0.141 | 0.265 |

The bar below also uses the test against r²SCAN+rVV10 that was made for the thermal expansion, in which the potential's harmonic forces were 1.00 times DFT's, and its anharmonic ones 1.00 times.

The runs' differences give an error bar on the mean at 300 K. Where the finer mesh gives more, what a mesh misses is taken to go as its spacing. The particle part goes as the harmonic constants to the power 3.5, over the square of the cubic ones, and the coherence roughly as the root of the harmonic ones. Scaling each set to match DFT's forces gives the last two rows.

| Source | Arithmetic | Change (W/(m K)) |
| --- | --- | --- |
| Mesh, carried on to an endless one | (0.296 − 0.270)/(∛(240/96) − 1) | 0.073 |
| Range of the constants | 0.265 − 0.270 | −0.005 |
| The potential against DFT, in the particle part | 0.158 × (1.00²/1.00^3.5 − 1) | 0.000 |
| The potential against DFT, in the coherence | 0.139 × (1/√1.00 − 1) | 0.000 |

The root of the sum of their squares is 0.073 W/(m K).

A finite mesh misses the longest sound waves, and relaxation times treat collisions that keep the crystal momentum as if they resisted the flow. Both tend to make the value too low, and leaving out four-phonon scattering and defects makes it too high.

### The polymorph's values

At 300 K the mean is 0.30 ± 0.07 W/(m K). That bar is the mean's alone, and covers the mesh and the range of the third-order constants, and the potential's difference from DFT. It doesn't cover the harmonic supercell's size, four-phonon scattering, the shift of frequencies with temperature or defects, which may matter more.

At 300 K S12 conducts 0.275, 0.285 and 0.343 W/(m K) along its conventional axes a, b and c. Half of its particle part comes from mean free paths under 7.6 nm, and grains of 30 nm would bring the mean down to 0.258 W/(m K).

With the force constants interpolated between the supercell's own wave vectors, S12 has imaginary modes down to 0.24i THz, which are left out of any sum that meets them. At q = (−1/6, −1/6, 0) in the conventional cell's reciprocal axes, interpolation gives 0.24i THz, and a supercell that holds that wave vector gives 0.33 THz. So that mode is an artefact of the interpolation. In S12 44% of the rms force at 600 K isn't harmonic, so its values at that temperature and above are rough. For Li in S12 47% of the rms force isn't harmonic at 300 K, so that element's motion is rough from there. No separate long-range electric term is added to the phonons, so the splitting of longitudinal from transverse optical modes is missing at Γ and rough near it. The values are for a perfect crystal, and assume that the phase survives at each temperature.



Further known sources of error: the cell's limited size.

## Inelastic neutron scattering of polymorph S12

The phonons here are calculated in the learned interatomic potential that was used for the structure search.

A neutron that creates a phonon loses that phonon's energy, so the scattering at each momentum transfer Q maps the spectrum. For one mode of angular frequency ω and eigenvector e, the strength is |Σ b·exp(−Q·U·Q/2)·(Q·e)/√m|²·(n + 1)·ħ/(2ω). Σ runs over the primitive cell's N atoms, b is the natural element's coherent scattering length in pymatgen's table, U the atom's mean square displacement, m its mass and n the mode's occupation. The dynamical matrix is taken at Q with the atoms' positions in its phases, so e already holds the phase factor through which the atoms interfere. S(Q, E) is the sum of the strengths in an energy bin, averaged over the directions of Q, and divided by N and by the bin's width. Modes under 0.1 THz are left out.

### Polymorph S12

The phonons are the learned potential's, from a supercell of 182 atoms. In each of 40 shells of Q, 0.25 1/Å thick, 100 vectors were drawn at random. The table gives S(Q, E) in thousandths of fm² per meV and atom, averaged over ranges of Q in 1/Å. Empty rows are skipped. Below the optical modes the scattering comes from few of the vectors, and is the least sure. Warming fills the low modes, but its thermal factor also weakens every one-phonon line, so the warm spectrum can lie under the cold one at high energies.

| Energy (meV) | 20 K, Q 0 to 2 | 20 K, Q 2 to 4 | 20 K, Q 4 to 6 | 20 K, Q 6 to 8 | 20 K, Q 8 to 10 | 300 K, Q 2 to 10 |
| --- | --- | --- | --- | --- | --- | --- |
| 0.0 to 1.4 | 5.3 | 84.9 | 235.2 | 454.2 | 517.7 | 1090.8 |
| 1.4 to 2.8 | 13.8 | 146.1 | 346.2 | 656.7 | 972.6 | 1253.9 |
| 2.8 to 4.2 | 17.8 | 168.0 | 395.6 | 706.1 | 1025.5 | 968.6 |
| 4.2 to 5.6 | 13.6 | 111.9 | 286.0 | 538.4 | 721.7 | 553.2 |
| 5.6 to 7.0 | 14.7 | 113.6 | 284.1 | 478.6 | 707.4 | 448.4 |
| 7.0 to 8.4 | 11.6 | 92.0 | 227.6 | 388.3 | 573.5 | 309.8 |
| 8.4 to 9.8 | 8.7 | 70.2 | 170.8 | 297.9 | 444.4 | 227.1 |
| 9.8 to 11.3 | 4.5 | 37.8 | 91.0 | 157.6 | 224.4 | 103.8 |
| 11.3 to 12.7 | 5.3 | 47.3 | 114.3 | 208.3 | 300.9 | 126.4 |
| 12.7 to 14.1 | 5.1 | 46.7 | 119.0 | 208.4 | 305.0 | 117.3 |
| 14.1 to 15.5 | 3.8 | 31.0 | 78.1 | 142.9 | 213.7 | 73.9 |
| 15.5 to 16.9 | 4.2 | 29.2 | 74.3 | 133.7 | 189.4 | 66.5 |
| 16.9 to 18.3 | 3.0 | 18.8 | 52.4 | 90.8 | 133.7 | 45.3 |
| 19.7 to 21.1 | 1.1 | 5.8 | 15.9 | 25.9 | 41.9 | 13.2 |
| 21.1 to 22.5 | 0.8 | 4.4 | 12.2 | 22.3 | 32.5 | 10.4 |
| 22.5 to 23.9 | 0.8 | 4.2 | 8.6 | 14.9 | 19.3 | 6.7 |
| 23.9 to 25.3 | 0.8 | 4.0 | 10.7 | 19.8 | 25.4 | 7.9 |
| 25.3 to 26.7 | 2.3 | 12.5 | 33.8 | 62.0 | 89.4 | 21.6 |
| 26.7 to 28.1 | 1.3 | 6.2 | 16.4 | 27.5 | 41.6 | 11.5 |
| 28.1 to 29.5 | 1.4 | 6.8 | 17.5 | 29.3 | 43.6 | 12.3 |
| 29.5 to 30.9 | 3.3 | 18.6 | 44.9 | 86.5 | 125.7 | 34.8 |
| 30.9 to 32.3 | 0.9 | 5.0 | 12.3 | 24.0 | 38.4 | 9.8 |
| 32.3 to 33.8 | 1.6 | 7.1 | 23.3 | 39.5 | 61.1 | 15.8 |
| 33.8 to 35.2 | 2.0 | 10.5 | 28.0 | 49.7 | 73.8 | 19.7 |
| 35.2 to 36.6 | 2.5 | 15.6 | 38.9 | 70.5 | 108.4 | 27.9 |
| 36.6 to 38.0 | 0.7 | 3.9 | 9.9 | 15.2 | 23.6 | 6.3 |
| 38.0 to 39.4 | 1.1 | 6.2 | 15.6 | 27.8 | 40.3 | 9.8 |
| 39.4 to 40.8 | 0.0 | 0.0 | 0.0 | 0.0 | 0.0 | 0.0 |
| 40.8 to 42.2 | 0.3 | 2.7 | 6.5 | 10.5 | 13.6 | 3.1 |
| 43.6 to 45.0 | 0.3 | 2.6 | 6.2 | 10.3 | 12.4 | 2.9 |
| 46.4 to 47.8 | 0.2 | 1.0 | 2.9 | 5.2 | 6.7 | 1.3 |
| 47.8 to 49.2 | 0.4 | 1.9 | 5.3 | 11.0 | 14.7 | 2.5 |
| 49.2 to 50.6 | 0.5 | 2.3 | 6.5 | 11.2 | 14.3 | 2.8 |
| 50.6 to 52.0 | 0.2 | 0.7 | 2.0 | 4.0 | 4.6 | 0.9 |
| 52.0 to 53.4 | 0.3 | 1.1 | 3.2 | 5.1 | 7.9 | 1.4 |
| 53.4 to 54.8 | 0.4 | 1.4 | 5.0 | 8.0 | 11.0 | 2.0 |

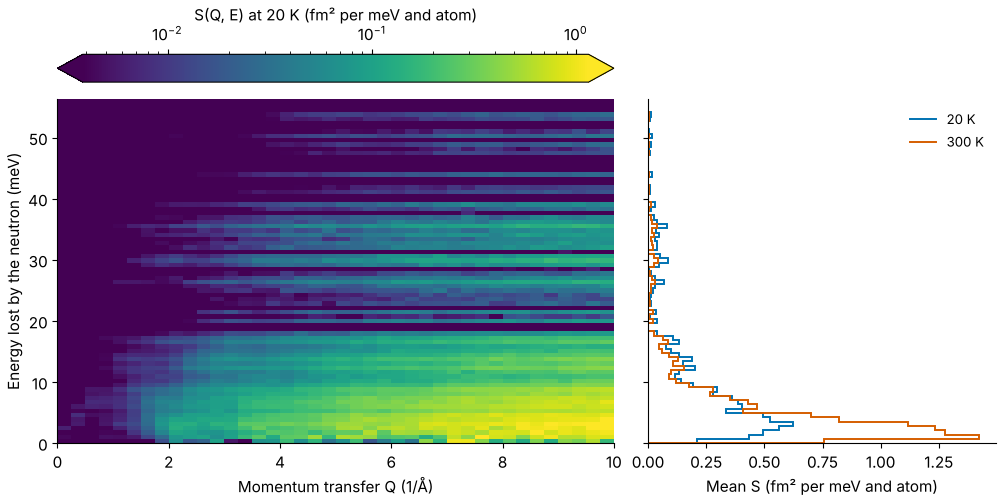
The coherent one-phonon scattering by a powder of S12 at 20 K (left, on a logarithmic scale), and its mean over Q from 2 to 10 1/Å at two temperatures (right). The speckle comes from sampling 100 vectors in each shell of Q.

These are the peaks of the mean spectrum at 20 K. A peak is a bin, 0.70 meV wide, that stands over three combined standard errors above the dip between it and any higher one. The search starts after the first bin that lies wholly above 0.1 THz, and at most the ten highest are listed.

| Energy (meV) | THz | S (fm² per meV and atom) | Standard error of S over ten batches of directions |
| --- | --- | --- | --- |
| 3.2 | 0.77 | 0.6231 | ±0.0149 |
| 6.0 | 1.45 | 0.4034 | ±0.0069 |
| 8.8 | 2.13 | 0.2976 | ±0.0043 |
| 12.3 | 2.98 | 0.2012 | ±0.0029 |
| 13.7 | 3.32 | 0.1895 | ±0.0035 |
| 16.5 | 4.00 | 0.1343 | ±0.0019 |
| 26.4 | 6.38 | 0.0690 | ±0.0007 |
| 29.9 | 7.23 | 0.0847 | ±0.0020 |
| 34.1 | 8.25 | 0.0478 | ±0.0014 |
| 35.5 | 8.59 | 0.0802 | ±0.0023 |

### Limits

As a test, six supercells were drawn from the harmonic phonons' own distribution of displacements, with zero-point motion. This is the rms force that the harmonic constants miss in them, as a share of the whole, at the first of 100, 300 and 600 K where it passes 40%. A large share need not shift an element's mean frequency much.

| T (K) | All atoms of S12 | Li | Al | Sc | Br | Pb |
| --- | --- | --- | --- | --- | --- | --- |
| 300 | 32% | 47% | 26% | 27% | 34% | 39% |
| 600 | 44% | 63% | 36% | 39% | 44% | 52% |

The bars cover the sampling alone. Incoherent scattering, absorption, scattering by several phonons and the modes' widths are left out, as is which Q and E an instrument can reach. With the force constants interpolated between the supercell's own wave vectors, S12 has imaginary modes down to 0.24i THz, which are left out of any sum that meets them. At q = (−1/6, −1/6, 0) in the conventional cell's reciprocal axes, interpolation gives 0.24i THz, and a supercell that holds that wave vector gives 0.33 THz. So that mode is an artefact of the interpolation. In S12 44% of the rms force at 600 K isn't harmonic, so its values at that temperature and above are rough. For Li in S12 47% of the rms force isn't harmonic at 300 K, so that element's motion is rough from there. No separate long-range electric term is added to the phonons, so the splitting of longitudinal from transverse optical modes is missing at Γ and rough near it.

## Powder patterns and thermal motion of polymorph S12

DFT here is VASP in r²SCAN+rVV10.

The phonons here are calculated in the learned interatomic potential that was used for the structure search.

A powder pattern is how a laboratory would recognise the phase. The lines' places follow from the cell by Bragg's law, λ = 2d sin θ, and their strengths from the structure factor F = Σ f·exp(−2π² g·U·g)·exp(2πi g·r), summed over the atoms. Here g is the reciprocal vector of length 1/d, r an atom's place, U its tensor of mean square displacements, and f its scattering strength. For X-rays f starts at the atomic number and falls with sin θ/λ, and for neutrons it's a fixed length, which doesn't grow with the atomic number. Both come from standard tables for neutral, natural atoms. The wavelength is set to λ = 1.5406 Å (copper Kα₁) throughout.

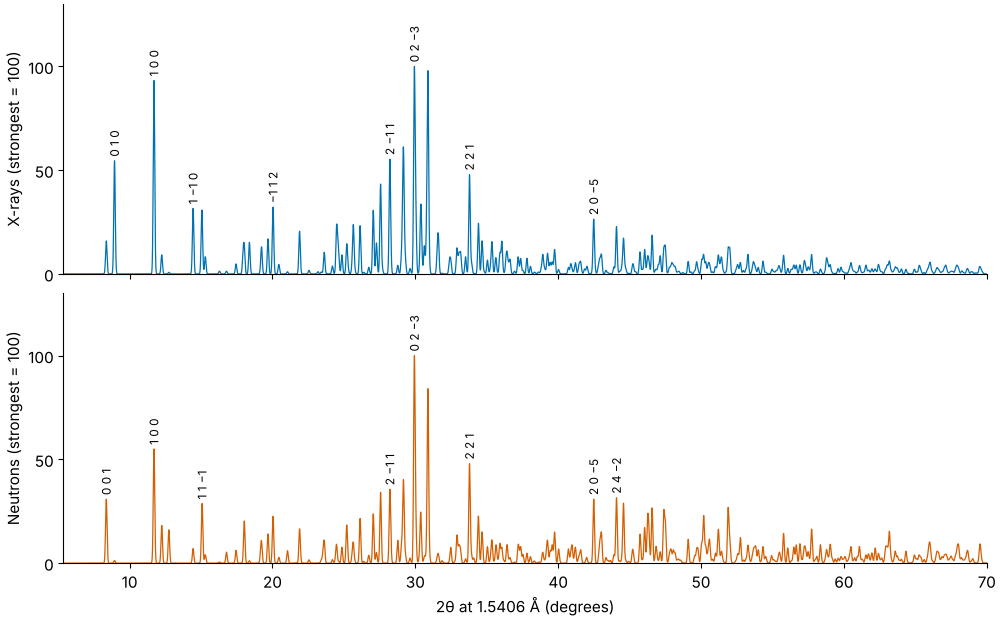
The calculated powder pattern of S12, for X-rays (top) and neutrons (bottom). Lines are given a full width of 0.12°, and some strong peaks are labelled, in the conventional cell of S12, by the reflection that adds the most at their top.

### Polymorph S12

DFT's static cell, in P1, has a = 7.770, b = 9.845 and c = 10.972 Å, with α = 94.0°, β = 106.6° and γ = 91.6°. The thermal strain comes from the learned potential's phonons in twelve strained cells. To first order it is the elastic compliance times Σ E·γ/V, where E is a mode's energy with its zero-point part, γ its Grüneisen tensor and V the volume. At 300 K that gives 1.65%, 0.71% and 0.87% along a, b and c. The cell then has a = 7.898, b = 9.914 and c = 11.067 Å, with α = 94.1°, β = 106.8° and γ = 91.1°, which is 3.2% larger in volume. The fractional coordinates are left as DFT's.

#### Thermal motion

An atom of mass m has U = Σ E·e·e*/(m·ω²), averaged over the mesh's wave vectors and summed over the branches, where E is a mode's energy with its zero-point part and e the atom's part of its eigenvector. These come from the learned potential's harmonic phonons, on a mesh of 10×8×8. A finite mesh misses a little of the longest waves' motion. At 300 K the distinct sites have the following, in Å², with B = 8π²U for the mean.

| Element and Wyckoff letter | x | y | z | Least U | Middle | Greatest | Mean U | B |
| --- | --- | --- | --- | --- | --- | --- | --- | --- |
| Li a | 0.6327 | 0.3698 | 0.2339 | 0.0339 | 0.0538 | 0.0625 | 0.0501 | 3.95 |
| Li a | 0.4345 | 0.4700 | 0.5640 | 0.0341 | 0.0409 | 0.0570 | 0.0440 | 3.48 |
| Al a | 0.2136 | 0.7731 | 0.6985 | 0.0244 | 0.0283 | 0.0357 | 0.0295 | 2.33 |
| Al a | 0.8062 | 0.2364 | 0.6827 | 0.0265 | 0.0273 | 0.0369 | 0.0302 | 2.39 |
| Sc a | 0.8426 | 0.6532 | 0.1147 | 0.0196 | 0.0255 | 0.0261 | 0.0237 | 1.87 |
| Sc a | 0.1647 | 0.3585 | 0.2533 | 0.0201 | 0.0226 | 0.0246 | 0.0224 | 1.77 |
| Br a | 0.9502 | 0.5297 | 0.3397 | 0.0203 | 0.0243 | 0.0321 | 0.0256 | 2.02 |
| Br a | 0.0597 | 0.4785 | 0.0387 | 0.0209 | 0.0246 | 0.0416 | 0.0290 | 2.29 |
| Br a | 0.4426 | 0.5274 | 0.3462 | 0.0201 | 0.0316 | 0.0372 | 0.0297 | 2.34 |
| Br a | 0.7620 | 0.4661 | 0.6847 | 0.0266 | 0.0320 | 0.0687 | 0.0424 | 3.35 |
| Br a | 0.5735 | 0.4870 | 0.0307 | 0.0221 | 0.0363 | 0.0516 | 0.0367 | 2.90 |
| Br a | 0.2504 | 0.5437 | 0.7103 | 0.0272 | 0.0421 | 0.0517 | 0.0403 | 3.18 |
| Br a | 0.3468 | 0.1874 | 0.1529 | 0.0220 | 0.0245 | 0.0404 | 0.0290 | 2.29 |
| Br a | 0.6494 | 0.1363 | 0.8052 | 0.0310 | 0.0377 | 0.0606 | 0.0431 | 3.40 |
| Br a | 0.7687 | 0.7682 | 0.9005 | 0.0232 | 0.0264 | 0.0424 | 0.0307 | 2.42 |
| Br a | 0.3172 | 0.8707 | 0.9070 | 0.0240 | 0.0309 | 0.0668 | 0.0406 | 3.20 |
| Br a | 0.2450 | 0.2478 | 0.4735 | 0.0223 | 0.0265 | 0.0415 | 0.0301 | 2.38 |
| Br a | 0.7028 | 0.1493 | 0.4696 | 0.0254 | 0.0313 | 0.0864 | 0.0477 | 3.77 |
| Br a | 0.3660 | 0.8572 | 0.5656 | 0.0288 | 0.0391 | 0.0591 | 0.0423 | 3.34 |
| Br a | 0.6769 | 0.8259 | 0.2319 | 0.0236 | 0.0266 | 0.0429 | 0.0310 | 2.45 |
| Br a | 0.9127 | 0.8186 | 0.6118 | 0.0282 | 0.0306 | 0.0534 | 0.0374 | 2.95 |
| Br a | 0.1407 | 0.8329 | 0.1983 | 0.0222 | 0.0260 | 0.0294 | 0.0259 | 2.04 |
| Br a | 0.1056 | 0.1917 | 0.7668 | 0.0270 | 0.0310 | 0.0557 | 0.0379 | 2.99 |
| Br a | 0.8718 | 0.1785 | 0.1788 | 0.0206 | 0.0249 | 0.0283 | 0.0246 | 1.94 |
| Pb a | 0.0094 | 0.0121 | 0.9729 | 0.0272 | 0.0285 | 0.0338 | 0.0299 | 2.36 |
| Pb a | 0.9956 | 0.9792 | 0.3954 | 0.0243 | 0.0324 | 0.0370 | 0.0312 | 2.47 |

| T (K) | Mean U of Li | Mean U of Al | Mean U of Sc | Mean U of Br | Mean U of Pb |
| --- | --- | --- | --- | --- | --- |
| 0 | 0.0114 | 0.0033 | 0.0027 | 0.0032 | 0.0020 |
| 100 | 0.0198 | 0.0109 | 0.0084 | 0.0120 | 0.0104 |
| 200 | 0.0328 | 0.0203 | 0.0156 | 0.0232 | 0.0204 |
| 300 | 0.0470 | 0.0299 | 0.0231 | 0.0347 | 0.0305 |
| 400 | 0.0616 | 0.0395 | 0.0306 | 0.0461 | 0.0407 |
| 600 | 0.0913 | 0.0590 | 0.0457 | 0.0691 | 0.0610 |
| 900 | 0.1361 | 0.0883 | 0.0685 | 0.1035 | 0.0915 |

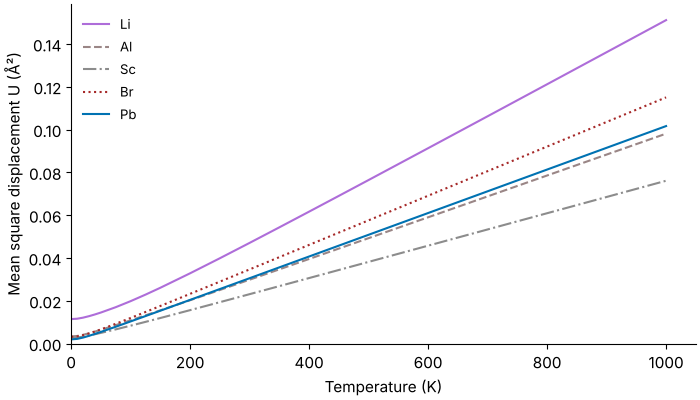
The harmonic mean square displacement along one direction in S12, averaged over directions and over each element's atoms. What remains at 0 K is zero-point motion.

#### The strongest X-ray line, worked through

For 1 0 0, d = 7.5535 Å, so 2θ = 11.71° and sin θ/λ = 0.0662 per Å. Each element's sum is over its atoms in the calculated cell of 26, and holds their phases and thermal factors.

| Element | f (electrons) | Sum, real part | Imaginary part |
| --- | --- | --- | --- |
| Li | 2.54 | −1.566 | −0.335 |
| Al | 12.09 | 0.566 | 0.035 |
| Sc | 19.59 | 1.052 | 0.025 |
| Br | 33.80 | 0.267 | −0.061 |
| Pb | 79.92 | 1.974 | 0.031 |

Adding f times each sum gives |F| = 190.3 electrons. The line's strength is |F|² times the number of equivalent reflections, 2, times the Lorentz and polarisation factor (1 + cos²2θ)/(sin²θ·cos θ) = 189.3. Neutrons have the same form without the factor 1 + cos²2θ.

#### Lines

From 2θ = 3.1° to 70°, 401 distinct reflections reach 1% of the strongest for X-rays or for neutrons. These are the 150 strongest. Reflections that overlap are listed apart.

| h k l | d (Å) | 2θ (°) | Equivalents | X-ray F (electrons) | X-ray strength (strongest = 100) | Neutron F (fm) | Neutron strength (strongest = 100) |
| --- | --- | --- | --- | --- | --- | --- | --- |
| 0 0 1 | 10.5582 | 8.37 | 2 | 56.2 | 17.2 | 20.6 | 36.1 |
| 0 1 0 | 9.8795 | 8.94 | 2 | 111.2 | 58.8 | 4.5 | 1.5 |
| 1 0 0 | 7.5535 | 11.71 | 2 | 190.3 | 100.0 | 38.2 | 63.9 |
| 1 0 −1 | 7.2198 | 12.25 | 2 | 62.8 | 9.9 | 23.1 | 21.3 |
| 0 1 1 | 6.9378 | 12.75 | 2 | 19.0 | 0.8 | 22.6 | 18.8 |
| 1 −1 0 | 6.1271 | 14.44 | 2 | 137.4 | 34.1 | 16.9 | 8.2 |
| 1 1 0 | 5.8816 | 15.05 | 2 | 119.9 | 23.8 | 7.3 | 1.4 |
| 1 1 −1 | 5.8717 | 15.08 | 2 | 78.8 | 10.3 | 35.0 | 32.4 |
| −1 1 1 | 5.7875 | 15.30 | 2 | 74.8 | 9.0 | 13.6 | 4.8 |
| 0 0 2 | 5.2791 | 16.78 | 2 | 33.0 | 1.4 | 17.0 | 6.2 |
| 1 0 −2 | 5.0778 | 17.45 | 2 | 65.2 | 5.2 | 19.1 | 7.2 |
| 0 2 0 | 4.9398 | 17.94 | 2 | 92.4 | 9.9 | 2.7 | 0.1 |
| 1 −1 1 | 4.9171 | 18.03 | 2 | 105.4 | 12.7 | 35.7 | 23.7 |
| 0 1 −2 | 4.8220 | 18.38 | 2 | 122.0 | 16.4 | 8.7 | 1.4 |
| 1 1 −2 | 4.6105 | 19.24 | 2 | 114.9 | 13.2 | 24.6 | 9.9 |
| 0 1 2 | 4.5062 | 19.69 | 2 | 138.1 | 18.2 | 32.4 | 16.5 |
| −1 1 2 | 4.4275 | 20.04 | 2 | 194.0 | 34.7 | 41.7 | 26.3 |
| 0 2 1 | 4.3408 | 20.44 | 2 | 74.7 | 4.9 | 15.0 | 3.3 |
| 1 −2 0 | 4.2168 | 21.05 | 2 | 37.1 | 1.1 | 22.6 | 7.1 |
| 1 2 0 | 4.0562 | 21.89 | 2 | 168.1 | 21.7 | 37.3 | 17.8 |
| 2 0 0 | 3.7767 | 23.54 | 2 | 15.3 | 0.2 | 21.5 | 5.1 |
| 0 2 −2 | 3.7629 | 23.62 | 2 | 130.9 | 11.2 | 32.6 | 11.7 |
| 1 2 −2 | 3.6323 | 24.49 | 2 | 193.9 | 22.8 | 30.3 | 9.5 |
| 1 0 −3 | 3.6197 | 24.57 | 2 | 132.2 | 10.5 | 3.1 | 0.1 |
| 2 0 −2 | 3.6099 | 24.64 | 2 | 105.6 | 6.7 | 8.6 | 0.8 |
| 2 −1 0 | 3.5787 | 24.86 | 2 | 129.7 | 9.9 | 30.0 | 9.0 |
| 1 2 1 | 3.5315 | 25.20 | 2 | 162.3 | 15.1 | 46.8 | 21.4 |
| 0 2 2 | 3.4689 | 25.66 | 2 | 196.7 | 21.3 | 27.3 | 7.0 |
| 2 1 −2 | 3.4073 | 26.13 | 2 | 216.4 | 24.8 | 51.0 | 23.6 |
| 0 3 0 | 3.2932 | 27.05 | 2 | 259.4 | 33.1 | 57.2 | 27.8 |
| 2 0 1 | 3.2668 | 27.28 | 2 | 182.7 | 16.1 | 26.8 | 6.0 |
| 0 1 3 | 3.2332 | 27.57 | 2 | 313.8 | 46.5 | 69.8 | 39.9 |
| 2 −1 1 | 3.1604 | 28.21 | 2 | 351.4 | 55.5 | 68.5 | 36.7 |
| 1 −2 2 | 3.1543 | 28.27 | 2 | 126.4 | 7.2 | 32.4 | 8.2 |
| −2 2 1 | 3.1007 | 28.77 | 2 | 101.8 | 4.5 | 41.2 | 12.8 |
| 0 3 1 | 3.0735 | 29.03 | 2 | 134.1 | 7.6 | 34.1 | 8.6 |
| 2 −2 0 | 3.0636 | 29.13 | 2 | 244.9 | 25.2 | 32.8 | 7.9 |
| 2 2 −1 | 3.0592 | 29.17 | 2 | 211.8 | 18.8 | 63.1 | 29.3 |
| 2 0 −3 | 3.0576 | 29.18 | 2 | 267.5 | 30.0 | 40.9 | 12.3 |
| 2 1 1 | 3.0460 | 29.30 | 2 | 134.0 | 7.5 | 25.5 | 4.8 |
| 0 2 −3 | 2.9833 | 29.93 | 2 | 487.9 | 94.4 | 119.4 | 100.0 |
| −1 3 1 | 2.9792 | 29.97 | 2 | 182.6 | 13.2 | 53.2 | 19.8 |
| 1 3 0 | 2.9730 | 30.03 | 2 | 258.9 | 26.4 | 47.6 | 15.8 |
| 2 2 0 | 2.9408 | 30.37 | 2 | 256.1 | 25.2 | 62.1 | 26.3 |
| 2 2 −2 | 2.9358 | 30.42 | 2 | 203.8 | 15.9 | 23.6 | 3.8 |
| 1 2 2 | 2.9170 | 30.62 | 2 | 194.2 | 14.2 | 19.3 | 2.5 |
| 0 3 −2 | 2.9021 | 30.78 | 2 | 212.6 | 16.9 | 24.1 | 3.9 |
| −2 2 2 | 2.8938 | 30.88 | 2 | 481.1 | 85.8 | 115.3 | 87.9 |
| −2 1 3 | 2.8913 | 30.90 | 2 | 222.4 | 18.3 | 39.8 | 10.5 |
| −1 2 3 | 2.8353 | 31.53 | 2 | 144.7 | 7.4 | 20.4 | 2.6 |
| 1 3 −2 | 2.8280 | 31.61 | 2 | 219.6 | 17.0 | 26.5 | 4.5 |
| 0 2 3 | 2.7621 | 32.39 | 2 | 142.3 | 6.8 | 10.3 | 0.6 |
| 1 0 −4 | 2.7545 | 32.48 | 2 | 140.3 | 6.5 | 38.2 | 8.8 |
| 2 0 2 | 2.7192 | 32.91 | 2 | 201.9 | 13.2 | 51.4 | 15.5 |
| 1 1 3 | 2.7090 | 33.04 | 2 | 162.9 | 8.5 | 36.9 | 7.9 |
| 1 1 −4 | 2.7023 | 33.12 | 2 | 132.0 | 5.5 | 26.5 | 4.1 |
| 0 3 2 | 2.6973 | 33.19 | 2 | 149.8 | 7.1 | 23.6 | 3.2 |
| 2 −1 2 | 2.6717 | 33.51 | 2 | 169.6 | 8.9 | 20.7 | 2.4 |
| 2 2 1 | 2.6505 | 33.79 | 2 | 410.6 | 51.5 | 99.8 | 55.7 |
| 0 0 4 | 2.6396 | 33.93 | 2 | 129.9 | 5.1 | 24.3 | 3.3 |
| −1 1 4 | 2.6068 | 34.37 | 2 | 34.2 | 0.3 | 30.5 | 5.0 |
| 1 −3 2 | 2.6040 | 34.41 | 2 | 180.8 | 9.6 | 26.0 | 3.7 |
| 0 1 −4 | 2.6035 | 34.42 | 2 | 237.6 | 16.5 | 59.7 | 19.2 |
| 1 −2 3 | 2.5859 | 34.66 | 2 | 189.0 | 10.3 | 46.3 | 11.5 |
| 3 0 −2 | 2.5842 | 34.69 | 2 | 159.3 | 7.3 | 35.2 | 6.6 |
| −2 2 3 | 2.5585 | 35.04 | 2 | 157.6 | 7.0 | 41.8 | 9.1 |
| 2 −3 0 | 2.5359 | 35.37 | 2 | 228.2 | 14.4 | 43.3 | 9.6 |
| 3 0 0 | 2.5178 | 35.63 | 2 | 160.5 | 7.0 | 7.3 | 0.3 |
| 1 3 −3 | 2.5166 | 35.65 | 2 | 75.1 | 1.5 | 44.2 | 9.9 |
| 3 1 −2 | 2.4978 | 35.92 | 2 | 194.7 | 10.1 | 44.3 | 9.8 |
| 2 1 −4 | 2.4891 | 36.06 | 2 | 250.7 | 16.6 | 41.5 | 8.5 |
| 0 4 0 | 2.4699 | 36.34 | 2 | 152.6 | 6.1 | 13.8 | 0.9 |
| 3 −1 0 | 2.4650 | 36.42 | 2 | 185.2 | 8.9 | 45.2 | 9.9 |
| 2 3 −2 | 2.4515 | 36.63 | 2 | 165.6 | 7.0 | 24.6 | 2.9 |
| 3 1 0 | 2.4155 | 37.19 | 2 | 186.1 | 8.6 | 39.3 | 7.2 |
| 1 3 2 | 2.4042 | 37.37 | 2 | 162.9 | 6.5 | 42.5 | 8.4 |
| 2 −3 1 | 2.3944 | 37.53 | 2 | 85.3 | 1.8 | 32.6 | 4.9 |
| 1 −4 0 | 2.3775 | 37.81 | 2 | 184.7 | 8.1 | 35.1 | 5.6 |
| 3 2 −1 | 2.2975 | 39.18 | 2 | 85.0 | 1.6 | 33.9 | 4.9 |
| −3 2 2 | 2.2932 | 39.26 | 2 | 209.6 | 9.6 | 49.6 | 10.5 |
| 2 3 −3 | 2.2825 | 39.45 | 2 | 91.3 | 1.8 | 33.5 | 4.7 |
| 1 −1 4 | 2.2752 | 39.58 | 2 | 164.9 | 5.9 | 48.3 | 9.8 |
| 1 4 −2 | 2.2659 | 39.75 | 2 | 202.4 | 8.7 | 52.1 | 11.3 |
| 2 3 1 | 2.2507 | 40.03 | 2 | 92.2 | 1.8 | 42.9 | 7.6 |
| 3 1 1 | 2.2148 | 40.71 | 2 | 113.5 | 2.6 | 36.4 | 5.3 |
| −2 3 3 | 2.2011 | 40.97 | 2 | 99.9 | 2.0 | 48.4 | 9.2 |
| 1 3 −4 | 2.1890 | 41.21 | 2 | 124.0 | 3.0 | 35.7 | 5.0 |
| 0 4 2 | 2.1704 | 41.58 | 2 | 161.0 | 5.0 | 43.0 | 7.1 |
| 2 0 −5 | 2.1260 | 42.49 | 2 | 378.0 | 26.3 | 98.4 | 35.8 |
| −2 4 1 | 2.1057 | 42.92 | 2 | 157.0 | 4.4 | 44.6 | 7.2 |
| 0 1 −5 | 2.1002 | 43.03 | 2 | 188.9 | 6.4 | 53.0 | 10.1 |
| 2 3 −4 | 2.0609 | 43.90 | 2 | 145.3 | 3.6 | 36.9 | 4.7 |
| 2 4 −2 | 2.0530 | 44.08 | 2 | 335.9 | 19.1 | 89.9 | 28.0 |
| 3 0 2 | 2.0520 | 44.10 | 2 | 177.8 | 5.4 | 51.8 | 9.3 |
| 2 −4 1 | 2.0315 | 44.57 | 2 | 281.4 | 13.1 | 92.1 | 28.8 |
| −1 4 3 | 1.9825 | 45.73 | 2 | 241.6 | 9.1 | 68.8 | 15.4 |
| 4 0 −2 | 1.9695 | 46.05 | 2 | 286.6 | 12.6 | 78.6 | 19.8 |
| 4 0 −1 | 1.9606 | 46.27 | 2 | 210.6 | 6.7 | 68.7 | 15.0 |
| 1 −4 3 | 1.9579 | 46.34 | 2 | 84.0 | 1.1 | 41.9 | 5.6 |
| 2 4 −3 | 1.9564 | 46.37 | 2 | 137.0 | 2.8 | 43.6 | 6.0 |
| 0 4 3 | 1.9485 | 46.57 | 2 | 367.1 | 20.2 | 99.5 | 31.2 |
| −4 1 2 | 1.9366 | 46.88 | 2 | 80.1 | 0.9 | 44.4 | 6.1 |
| 4 1 −2 | 1.9264 | 47.14 | 2 | 251.9 | 9.2 | 45.5 | 6.4 |
| 2 0 4 | 1.9169 | 47.39 | 2 | 275.1 | 10.9 | 91.8 | 25.7 |
| 4 1 −1 | 1.9126 | 47.50 | 2 | 147.9 | 3.1 | 54.3 | 9.0 |
| 4 0 −3 | 1.9125 | 47.50 | 2 | 197.1 | 5.6 | 57.7 | 10.1 |
| 0 2 5 | 1.8870 | 48.19 | 2 | 153.1 | 3.2 | 41.6 | 5.1 |
| 2 1 4 | 1.8541 | 49.10 | 2 | 219.7 | 6.4 | 68.0 | 13.3 |
| 1 1 5 | 1.8333 | 49.69 | 2 | 201.5 | 5.2 | 49.0 | 6.8 |
| 1 1 −6 | 1.8300 | 49.79 | 2 | 109.4 | 1.5 | 49.3 | 6.8 |
| −3 4 1 | 1.8218 | 50.03 | 2 | 144.7 | 2.7 | 49.8 | 6.9 |
| 4 2 −2 | 1.8208 | 50.06 | 2 | 191.6 | 4.7 | 39.4 | 4.3 |
| 1 −5 2 | 1.8170 | 50.17 | 2 | 230.3 | 6.7 | 68.5 | 13.0 |
| 2 4 −4 | 1.8161 | 50.19 | 2 | 154.6 | 3.0 | 69.6 | 13.4 |
| 3 −1 3 | 1.8064 | 50.48 | 2 | 154.6 | 3.0 | 43.6 | 5.2 |
| 0 5 2 | 1.8030 | 50.58 | 2 | 147.4 | 2.7 | 58.2 | 9.3 |
| 4 −2 0 | 1.7893 | 51.00 | 2 | 159.9 | 3.1 | 44.1 | 5.3 |
| 1 5 −3 | 1.7825 | 51.21 | 2 | 213.3 | 5.5 | 60.1 | 9.7 |
| −1 3 5 | 1.7749 | 51.44 | 2 | 203.1 | 4.9 | 42.0 | 4.7 |
| 3 1 3 | 1.7606 | 51.89 | 2 | 98.0 | 1.1 | 52.7 | 7.3 |
| −2 1 6 | 1.7606 | 51.89 | 2 | 275.4 | 8.9 | 91.1 | 21.8 |
| 0 1 −6 | 1.7573 | 52.00 | 2 | 248.0 | 7.2 | 54.9 | 7.9 |
| 2 5 −1 | 1.7564 | 52.02 | 2 | 219.8 | 5.6 | 43.9 | 5.0 |
| 3 −4 1 | 1.7337 | 52.76 | 2 | 206.4 | 4.8 | 70.8 | 12.8 |
| 2 −3 4 | 1.7180 | 53.28 | 2 | 301.5 | 10.0 | 61.6 | 9.5 |
| −4 3 1 | 1.7064 | 53.67 | 2 | 220.3 | 5.3 | 44.1 | 4.8 |
| 4 2 −4 | 1.7037 | 53.76 | 2 | 165.1 | 2.9 | 45.5 | 5.1 |
| 1 5 2 | 1.7014 | 53.84 | 2 | 99.9 | 1.1 | 51.8 | 6.6 |
| 4 −2 1 | 1.6965 | 54.01 | 2 | 140.1 | 2.1 | 50.4 | 6.2 |
| 3 3 −5 | 1.6871 | 54.33 | 2 | 213.0 | 4.8 | 54.5 | 7.2 |
| 0 6 −1 | 1.6475 | 55.75 | 2 | 95.0 | 0.9 | 48.0 | 5.4 |
| 0 6 0 | 1.6466 | 55.79 | 2 | 231.6 | 5.3 | 64.4 | 9.7 |
| 4 −1 2 | 1.6278 | 56.49 | 2 | 199.9 | 3.9 | 60.0 | 8.2 |
| 1 −6 0 | 1.6232 | 56.66 | 2 | 217.6 | 4.5 | 66.9 | 10.2 |
| 0 2 6 | 1.6166 | 56.91 | 2 | 221.1 | 4.6 | 69.1 | 10.8 |
| 2 3 4 | 1.6015 | 57.50 | 2 | 191.0 | 3.4 | 46.6 | 4.8 |
| 4 1 2 | 1.5957 | 57.73 | 2 | 221.8 | 4.5 | 50.5 | 5.7 |
| 4 2 −5 | 1.5954 | 57.74 | 2 | 234.3 | 5.0 | 72.1 | 11.5 |
| 4 −2 2 | 1.5802 | 58.35 | 2 | 146.3 | 1.9 | 66.7 | 9.7 |
| −4 2 5 | 1.5695 | 58.78 | 2 | 259.3 | 5.9 | 51.8 | 5.8 |
| 5 0 −3 | 1.5632 | 59.04 | 2 | 174.9 | 2.7 | 62.2 | 8.3 |
| 1 4 −6 | 1.5292 | 60.49 | 2 | 217.2 | 3.9 | 51.2 | 5.4 |
| −3 5 3 | 1.5159 | 61.08 | 2 | 208.8 | 3.5 | 67.1 | 9.1 |
| 0 4 −6 | 1.4917 | 62.18 | 2 | 106.4 | 0.9 | 54.8 | 5.9 |
| −4 3 5 | 1.4737 | 63.02 | 2 | 216.4 | 3.5 | 56.5 | 6.2 |
| 4 4 0 | 1.4704 | 63.18 | 2 | 273.4 | 5.6 | 86.8 | 14.6 |
| 5 −2 0 | 1.4621 | 63.59 | 2 | 196.1 | 2.8 | 57.6 | 6.3 |
| 0 3 −7 | 1.4156 | 65.93 | 2 | 199.2 | 2.7 | 61.5 | 6.9 |
| 0 7 −1 | 1.4141 | 66.01 | 2 | 171.4 | 2.0 | 56.8 | 5.9 |
| −4 4 5 | 1.3667 | 68.62 | 2 | 179.8 | 2.0 | 53.4 | 4.9 |

### Limits

As a test, six supercells were drawn from the harmonic phonons' own distribution of displacements, with zero-point motion. This is the rms force that the harmonic constants miss in them, as a share of the whole, at the first of 100, 300 and 600 K where it passes 40%. A large share need not shift an element's mean frequency much.

| T (K) | All atoms of S12 | Li | Al | Sc | Br | Pb |
| --- | --- | --- | --- | --- | --- | --- |
| 300 | 32% | 47% | 26% | 27% | 34% | 39% |
| 600 | 44% | 63% | 36% | 39% | 44% | 52% |

Texture, absorption, anomalous scattering and diffuse scattering are left out. With the force constants interpolated between the supercell's own wave vectors, S12 has imaginary modes down to 0.24i THz, which are left out of any sum that meets them. At q = (−1/6, −1/6, 0) in the conventional cell's reciprocal axes, interpolation gives 0.24i THz, and a supercell that holds that wave vector gives 0.33 THz. So that mode is an artefact of the interpolation. In S12 44% of the rms force at 600 K isn't harmonic, so its values at that temperature and above are rough. For Li in S12 47% of the rms force isn't harmonic at 300 K, so that element's motion is rough from there. No separate long-range electric term is added to the phonons, so the splitting of longitudinal from transverse optical modes is missing at Γ and rough near it.



Further known sources of error: the form of the fit or interpolation.

## Local structure and the atoms' vibrations of polymorph S12

The phonons here are calculated in the learned interatomic potential that was used for the structure search.

Total scattering and X-ray absorption fine structure see distances between atoms, blurred by vibration. Neighbours tend to move together, so the blur is less than their separate motions would give. For two atoms joined by the unit vector d, the mean square relative displacement is σ² = d·U₁·d + d·U₂·d − 2⟨(d·u₁)(d·u₂)⟩, where U is an atom's own mean square displacement and the last term is summed over all the phonons with their phases.

### Polymorph S12

The phonons are the learned potential's, from a supercell of 182 atoms and a mesh of 10×8×8 wave vectors. Distances are those of its static structure, with no thermal expansion.

#### Near contacts

Each row is a set of contacts that symmetry makes equal, in the first shell of its two elements. Two elements are listed if their shortest distance is within 1.25 times the larger of their nearest-neighbour distances. A shell ends at the widest gap in their distances that begins within 1.35 times the shortest. σ² is in Å². The last column is the share of the two atoms' separate motion at 300 K that their moving together removes.

| Pair | Length (Å) | In the primitive cell | σ² at 20 K | σ² at 100 K | σ² at 200 K | σ² at 300 K | σ² at 450 K | σ² at 600 K | Correlation |
| --- | --- | --- | --- | --- | --- | --- | --- | --- | --- |
| Li–Br | 2.490 | 1 | 0.0094 | 0.0099 | 0.0128 | 0.0167 | 0.0234 | 0.0304 | 81% |
| Li–Br | 2.497 | 1 | 0.0083 | 0.0089 | 0.0113 | 0.0146 | 0.0202 | 0.0261 | 80% |
| Li–Br | 2.498 | 1 | 0.0085 | 0.0093 | 0.0120 | 0.0156 | 0.0218 | 0.0283 | 78% |
| Li–Br | 2.506 | 1 | 0.0084 | 0.0091 | 0.0117 | 0.0152 | 0.0212 | 0.0275 | 81% |
| Li–Br | 2.571 | 1 | 0.0110 | 0.0124 | 0.0173 | 0.0236 | 0.0336 | 0.0441 | 66% |
| Li–Br | 2.621 | 1 | 0.0122 | 0.0139 | 0.0200 | 0.0276 | 0.0397 | 0.0521 | 68% |
| Li–Br | 2.682 | 1 | 0.0134 | 0.0165 | 0.0250 | 0.0350 | 0.0507 | 0.0668 | 48% |
| Li–Br | 2.775 | 1 | 0.0146 | 0.0201 | 0.0322 | 0.0458 | 0.0669 | 0.0884 | 40% |
| Li–Br | 2.864 | 1 | 0.0159 | 0.0249 | 0.0418 | 0.0602 | 0.0885 | 0.1172 | 22% |
| Al–Br | 2.283 | 1 | 0.0021 | 0.0022 | 0.0025 | 0.0030 | 0.0040 | 0.0051 | 95% |
| Al–Br | 2.288 | 1 | 0.0021 | 0.0022 | 0.0025 | 0.0030 | 0.0041 | 0.0052 | 94% |
| Al–Br | 2.293 | 1 | 0.0022 | 0.0022 | 0.0026 | 0.0032 | 0.0043 | 0.0055 | 95% |
| Al–Br | 2.296 | 1 | 0.0022 | 0.0023 | 0.0027 | 0.0033 | 0.0044 | 0.0057 | 95% |
| Al–Br | 2.300 | 1 | 0.0022 | 0.0023 | 0.0027 | 0.0033 | 0.0045 | 0.0057 | 95% |
| Al–Br | 2.317 | 1 | 0.0023 | 0.0024 | 0.0028 | 0.0035 | 0.0048 | 0.0062 | 94% |
| Al–Br | 2.318 | 1 | 0.0023 | 0.0024 | 0.0028 | 0.0036 | 0.0048 | 0.0062 | 93% |
| Al–Br | 2.326 | 1 | 0.0023 | 0.0025 | 0.0029 | 0.0037 | 0.0050 | 0.0065 | 93% |
| Sc–Br | 2.522 | 1 | 0.0022 | 0.0024 | 0.0031 | 0.0041 | 0.0058 | 0.0076 | 91% |
| Sc–Br | 2.597 | 1 | 0.0025 | 0.0028 | 0.0039 | 0.0053 | 0.0076 | 0.0100 | 87% |
| Sc–Br | 2.598 | 1 | 0.0025 | 0.0029 | 0.0041 | 0.0056 | 0.0080 | 0.0106 | 88% |
| Sc–Br | 2.598 | 1 | 0.0025 | 0.0029 | 0.0041 | 0.0056 | 0.0080 | 0.0105 | 88% |
| Sc–Br | 2.617 | 1 | 0.0026 | 0.0030 | 0.0043 | 0.0059 | 0.0084 | 0.0111 | 87% |
| Sc–Br | 2.630 | 1 | 0.0026 | 0.0030 | 0.0043 | 0.0060 | 0.0086 | 0.0112 | 87% |
| Sc–Br | 2.640 | 1 | 0.0028 | 0.0032 | 0.0048 | 0.0066 | 0.0095 | 0.0125 | 87% |
| Sc–Br | 2.673 | 1 | 0.0028 | 0.0034 | 0.0050 | 0.0070 | 0.0101 | 0.0133 | 86% |
| Sc–Br | 2.700 | 1 | 0.0029 | 0.0035 | 0.0054 | 0.0075 | 0.0109 | 0.0143 | 83% |
| Sc–Br | 2.716 | 1 | 0.0031 | 0.0038 | 0.0059 | 0.0083 | 0.0121 | 0.0159 | 80% |
| Sc–Br | 2.726 | 1 | 0.0030 | 0.0038 | 0.0059 | 0.0083 | 0.0120 | 0.0159 | 83% |
| Sc–Br | 2.745 | 1 | 0.0032 | 0.0042 | 0.0066 | 0.0094 | 0.0137 | 0.0181 | 79% |
| Pb–Br | 2.877 | 1 | 0.0024 | 0.0037 | 0.0065 | 0.0094 | 0.0140 | 0.0185 | 84% |
| Pb–Br | 2.883 | 1 | 0.0024 | 0.0038 | 0.0066 | 0.0097 | 0.0143 | 0.0190 | 82% |
| Pb–Br | 2.995 | 1 | 0.0030 | 0.0054 | 0.0097 | 0.0143 | 0.0212 | 0.0282 | 77% |
| Pb–Br | 3.009 | 1 | 0.0028 | 0.0050 | 0.0091 | 0.0133 | 0.0198 | 0.0263 | 77% |
| Pb–Br | 3.059 | 1 | 0.0035 | 0.0071 | 0.0131 | 0.0194 | 0.0288 | 0.0384 | 66% |
| Pb–Br | 3.096 | 1 | 0.0033 | 0.0066 | 0.0122 | 0.0181 | 0.0269 | 0.0358 | 72% |
| Pb–Br | 3.107 | 1 | 0.0037 | 0.0077 | 0.0144 | 0.0213 | 0.0317 | 0.0422 | 61% |
| Pb–Br | 3.123 | 1 | 0.0034 | 0.0068 | 0.0126 | 0.0187 | 0.0278 | 0.0370 | 68% |
| Pb–Br | 3.136 | 1 | 0.0035 | 0.0070 | 0.0130 | 0.0192 | 0.0287 | 0.0381 | 66% |
| Pb–Br | 3.154 | 1 | 0.0034 | 0.0067 | 0.0124 | 0.0183 | 0.0273 | 0.0363 | 65% |
| Pb–Br | 3.173 | 1 | 0.0037 | 0.0079 | 0.0148 | 0.0219 | 0.0327 | 0.0434 | 61% |
| Pb–Br | 3.188 | 1 | 0.0041 | 0.0091 | 0.0171 | 0.0254 | 0.0379 | 0.0505 | 64% |
| Pb–Br | 3.190 | 1 | 0.0037 | 0.0077 | 0.0144 | 0.0213 | 0.0318 | 0.0423 | 62% |
| Pb–Br | 3.278 | 1 | 0.0045 | 0.0107 | 0.0203 | 0.0302 | 0.0451 | 0.0601 | 60% |

Where a shell is narrow, a measurement sees its thermal σ² and the static variance of its lengths added together. By kind, and split at any gap of over 0.2 Å, these are:

| Pair | Contacts in the primitive cell | Mean length (Å) | Static variance (Å²) | Thermal σ² at 20 K (Å²) | At 300 K | Range of lengths (Å) | Range of σ² at 300 K |
| --- | --- | --- | --- | --- | --- | --- | --- |
| Li–Br | 9 | 2.612 | 0.0166 | 0.0113 | 0.0282 | 2.490 to 2.864 | 0.0146 to 0.0602 |
| Al–Br | 8 | 2.303 | 0.0002 | 0.0022 | 0.0033 | 2.283 to 2.326 | 0.0030 to 0.0037 |
| Sc–Br | 12 | 2.647 | 0.0040 | 0.0027 | 0.0066 | 2.522 to 2.745 | 0.0041 to 0.0094 |
| Pb–Br | 14 | 3.091 | 0.0124 | 0.0034 | 0.0186 | 2.877 to 3.278 | 0.0094 to 0.0302 |

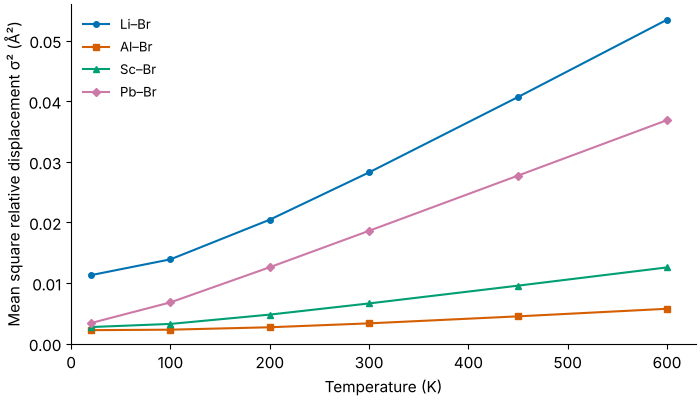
The mean σ² of each kind of near contact in S12. A stiff bond has a small value that rises slowly.

#### Pair distribution

Every pair within 13.5 Å adds a Gaussian of variance σ² at its distance. With ρᵢⱼ(r) the pairs of two elements per Å and per atom, each counted from both of its atoms, ρ the atoms per Å³ and w an element's weight, G(r) = Σ wᵢ·wⱼ·ρᵢⱼ(r)/(⟨w⟩²·r) − 4πr·ρ. Here ρ = 1/30.411. For X-rays w is taken as the atomic number, and for neutrons it is the natural element's scattering length in pymatgen's table. That length is negative for Li, whose pairs with the other elements give negative peaks. At 300 K, in 1/Å²:

| r (Å) | X-rays | neutrons |
| --- | --- | --- |
| 1.20 | −0.50 | −0.50 |
| 1.30 | −0.54 | −0.54 |
| 1.40 | −0.58 | −0.58 |
| 1.50 | −0.62 | −0.62 |
| 1.60 | −0.66 | −0.66 |
| 1.70 | −0.70 | −0.70 |
| 1.80 | −0.74 | −0.74 |
| 1.90 | −0.79 | −0.79 |
| 2.00 | −0.83 | −0.83 |
| 2.10 | −0.87 | −0.87 |
| 2.20 | −0.73 | −0.69 |
| 2.30 | −0.20 | 0.00 |
| 2.40 | −0.73 | −0.76 |
| 2.50 | −0.60 | −0.11 |
| 2.60 | −0.15 | 1.34 |
| 2.70 | −0.22 | 1.00 |
| 2.80 | −0.20 | −0.01 |
| 2.90 | 0.21 | −0.30 |
| 3.00 | 0.58 | −0.19 |
| 3.10 | 0.68 | −0.15 |
| 3.20 | 0.30 | −0.38 |
| 3.30 | −0.33 | −0.75 |
| 3.40 | −0.66 | −0.89 |
| 3.50 | −0.28 | −0.44 |
| 3.60 | 0.83 | 0.68 |
| 3.70 | 1.95 | 1.82 |
| 3.80 | 2.17 | 2.11 |
| 3.90 | 1.60 | 1.67 |
| 4.00 | 0.90 | 1.02 |
| 4.10 | 0.42 | 0.49 |
| 4.20 | 0.13 | 0.19 |
| 4.30 | −0.06 | −0.01 |
| 4.40 | −0.20 | −0.20 |
| 4.50 | −0.30 | −0.34 |
| 4.60 | −0.40 | −0.41 |
| 4.70 | −0.55 | −0.47 |
| 4.80 | −0.79 | −0.64 |
| 4.90 | −1.04 | −0.87 |
| 5.00 | −1.19 | −1.04 |
| 5.10 | −1.14 | −1.00 |
| 5.20 | −0.83 | −0.73 |
| 5.30 | −0.54 | −0.51 |
| 5.40 | −0.51 | −0.58 |
| 5.50 | −0.50 | −0.66 |
| 5.60 | −0.42 | −0.64 |
| 5.70 | −0.32 | −0.54 |
| 5.80 | −0.18 | −0.30 |
| 5.90 | −0.01 | 0.07 |
| 6.00 | 0.19 | 0.43 |
| 6.10 | 0.39 | 0.64 |
| 6.20 | 0.60 | 0.74 |
| 6.30 | 0.84 | 0.85 |
| 6.40 | 1.04 | 0.97 |
| 6.50 | 1.12 | 1.01 |
| 6.60 | 0.98 | 0.86 |
| 6.70 | 0.65 | 0.54 |
| 6.80 | 0.23 | 0.14 |
| 6.90 | −0.12 | −0.18 |
| 7.00 | −0.32 | −0.33 |
| 7.10 | −0.36 | −0.32 |
| 7.20 | −0.27 | −0.21 |
| 7.30 | −0.11 | −0.09 |
| 7.40 | 0.06 | 0.00 |
| 7.50 | 0.18 | 0.06 |
| 7.60 | 0.19 | 0.06 |
| 7.70 | 0.06 | −0.04 |
| 7.80 | −0.16 | −0.22 |
| 7.90 | −0.42 | −0.40 |
| 8.00 | −0.63 | −0.52 |

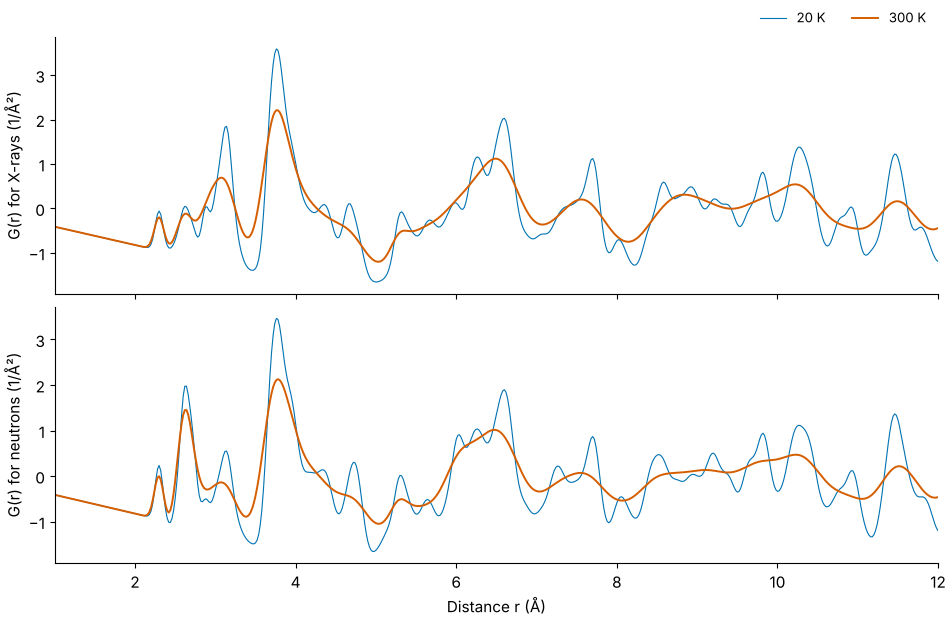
The reduced pair distribution function of S12 at 20 and 300 K, weighted for X-rays and for neutrons. The peaks' widths come from harmonic vibration alone, with no instrument's blur.

#### Kinetic energies and isotopes

An atom's kinetic energy K is half of its share of every mode's energy, and its mean force constant is its mass times its mean square angular frequency. K exceeds the classical 3kT/2 by an amount that, when hot, goes as the force constant over the mass, so among one element's sites the stiffest draws the heavy isotopes most. Modes too soft to count elsewhere are given their classical energy here. For a nominal isotope one unit heavier than the element's mean mass m, whether or not it has one, ln β = (K/kT − 3/2)/(m + 1), to first order in the mass. For the first site below at 300 K that is (43.022/25.852 − 1.5)/(6.94 + 1) = 20.68×10⁻³. Between two phases at equilibrium the difference of their 1000 ln β is the vibrational part of the fractionation, per thousand. In the heaviest elements the nucleus's size matters more.

| Element | Atoms | Nearest neighbour (Å) | K at 20 K (meV) | K at 300 K | K at 600 K | Force constant (N/m) | 1000 ln β at 300 K | At 600 K |
| --- | --- | --- | --- | --- | --- | --- | --- | --- |
| Li | 1 | 2.490 | 21.713 | 43.022 | 79.721 | 24 | 20.68 | 5.27 |
| Li | 1 | 2.497 | 27.190 | 45.362 | 80.949 | 38 | 32.08 | 8.27 |
| Al | 1 | 2.283 | 32.385 | 48.408 | 82.590 | 219 | 13.31 | 3.48 |
| Al | 1 | 2.288 | 32.455 | 48.443 | 82.609 | 220 | 13.36 | 3.49 |
| Sc | 1 | 2.522 | 20.513 | 42.815 | 79.616 | 148 | 3.40 | 0.87 |
| Sc | 1 | 2.597 | 20.732 | 42.895 | 79.658 | 151 | 3.47 | 0.88 |
| Br | 1 | 2.700 | 10.251 | 39.841 | 78.092 | 68 | 0.51 | 0.13 |
| Br | 1 | 2.630 | 10.281 | 39.909 | 78.127 | 73 | 0.54 | 0.14 |
| Br | 1 | 2.498 | 9.572 | 39.823 | 78.085 | 67 | 0.50 | 0.13 |
| Br | 1 | 2.288 | 9.777 | 40.120 | 78.245 | 88 | 0.64 | 0.16 |
| Br | 1 | 2.490 | 9.176 | 39.845 | 78.097 | 69 | 0.51 | 0.13 |
| Br | 1 | 2.283 | 9.742 | 40.120 | 78.245 | 88 | 0.64 | 0.16 |
| Br | 1 | 2.598 | 9.119 | 39.672 | 78.007 | 57 | 0.43 | 0.11 |
| Br | 1 | 2.296 | 9.388 | 39.990 | 78.177 | 79 | 0.58 | 0.15 |
| Br | 1 | 2.598 | 9.924 | 39.822 | 78.083 | 67 | 0.50 | 0.13 |
| Br | 1 | 2.318 | 9.906 | 40.013 | 78.186 | 80 | 0.59 | 0.15 |
| Br | 1 | 2.571 | 9.501 | 39.741 | 78.042 | 62 | 0.46 | 0.12 |
| Br | 1 | 2.326 | 9.611 | 39.950 | 78.153 | 76 | 0.56 | 0.14 |
| Br | 1 | 2.293 | 9.223 | 39.974 | 78.169 | 78 | 0.57 | 0.15 |
| Br | 1 | 2.640 | 9.575 | 39.735 | 78.038 | 61 | 0.46 | 0.12 |
| Br | 1 | 2.317 | 9.712 | 39.990 | 78.174 | 79 | 0.58 | 0.15 |
| Br | 1 | 2.745 | 9.808 | 39.682 | 78.010 | 58 | 0.43 | 0.11 |
| Br | 1 | 2.300 | 9.707 | 40.023 | 78.193 | 81 | 0.60 | 0.15 |
| Br | 1 | 2.716 | 9.575 | 39.647 | 77.993 | 55 | 0.42 | 0.10 |
| Pb | 1 | 2.883 | 5.743 | 39.123 | 77.729 | 57 | 0.06 | 0.02 |
| Pb | 1 | 2.877 | 5.824 | 39.134 | 77.735 | 59 | 0.07 | 0.02 |

### Limits

As a test, six supercells were drawn from the harmonic phonons' own distribution of displacements, with zero-point motion. This is the rms force that the harmonic constants miss in them, as a share of the whole, at the first of 100, 300 and 600 K where it passes 40%. A large share need not shift an element's mean frequency much.

| T (K) | All atoms of S12 | Li | Al | Sc | Br | Pb |
| --- | --- | --- | --- | --- | --- | --- |
| 300 | 32% | 47% | 26% | 27% | 34% | 39% |
| 600 | 44% | 63% | 36% | 39% | 44% | 52% |

The motion is harmonic, so the peaks are symmetric. These values have no error bar of their own. With the force constants interpolated between the supercell's own wave vectors, S12 has imaginary modes down to 0.24i THz, which are left out of any sum that meets them. At q = (−1/6, −1/6, 0) in the conventional cell's reciprocal axes, interpolation gives 0.24i THz, and a supercell that holds that wave vector gives 0.33 THz. So that mode is an artefact of the interpolation. In S12 44% of the rms force at 600 K isn't harmonic, so its values at that temperature and above are rough. For Li in S12 47% of the rms force isn't harmonic at 300 K, so that element's motion is rough from there. No separate long-range electric term is added to the phonons, so the splitting of longitudinal from transverse optical modes is missing at Γ and rough near it.

Further known sources of error: the form of the fit or interpolation.

## Optical properties of LiScAlPbBr9 in polymorph S12

It is one ordered structure, in space group P1.

#### Set-up

The cell has 26 atoms, and these vectors in Å, which fix the axes x, y and z and all fractional coordinates: a₁ = (7.7696, 0.0002, -0.0046); a₂ = (-0.2707, 9.8409, -0.0178); a₃ = (-3.1361, -0.8329, 10.4807). The ground state is that of r²SCAN+rVV10 in VASP, at 600 eV on a 3×3×2 mesh, with 192 valence electrons.

```
       N       E                     dE             d eps       ncg     rms          rms(c)
DAV:   1    -0.434025792492E+03   -0.43403E+03   -0.45050E+00  3640   0.144E+01    0.291E+00
DAV:   2    -0.433879039056E+03    0.14675E+00   -0.64373E-01  3896   0.646E+00    0.179E+00
DAV:   3    -0.433875343649E+03    0.36954E-02   -0.11802E-01  3840   0.176E+00    0.118E+00
DAV:   4    -0.433875011880E+03    0.33177E-03   -0.52996E-02  4304   0.126E+00    0.232E-01
DAV:   5    -0.433874921990E+03    0.89889E-04   -0.18995E-02  3784   0.686E-01    0.185E-01
DAV:   6    -0.433874624760E+03    0.29723E-03   -0.18221E-03  3880   0.237E-01    0.149E-01
DAV:   7    -0.433874380896E+03    0.24386E-03   -0.69944E-04  3712   0.166E-01    0.570E-02
DAV:   8    -0.433874362744E+03    0.18152E-04   -0.21919E-04  3864   0.711E-02    0.242E-02
DAV:   9    -0.433874373055E+03   -0.10311E-04   -0.11497E-04  3512   0.371E-02    0.136E-02
DAV:  10    -0.433874364682E+03    0.83736E-05   -0.82654E-06  1912   0.284E-02    0.650E-03
DAV:  11    -0.433874361744E+03    0.29382E-05   -0.11026E-05  1824   0.325E-02
   1 F= -.43387436E+03 E0= -.43387436E+03  d E =-.450104E-73
```

Its density was then held while many empty bands were found on other meshes. ε₂ is the sum of the squared dipoles of all the vertical transitions at each energy, integrated by tetrahedra, and ε₁ follows from it by the Kramers–Kronig relation. This treats electrons and holes as independent, so it has no excitons, no local fields and no transitions that need a phonon. These are the optical run's main settings.

```
ENCUT = 600
NBANDS = 324
ISMEAR = -5
SIGMA = 0.03
METAGGA = R2SCAN
LUSE_VDW = True
BPARAM = 11.95
CPARAM = 0.0093
ICHARG = 11
LOPTICS = True
OMEGAMAX = 120
NEDOS = 12001
CSHIFT = 1e-06
```

#### Convergence

On the 3×2×2 mesh VASP's real part begins with the static tensor:

```
  frequency dependent      REAL DIELECTRIC FUNCTION (independent particle, no local field effects) density-density
     E(ev)        X           Y           Z          XY          YZ          ZX
    0.000000    3.968202    4.049975    3.988819    0.033039   -0.006139    0.011123
```

On the 4×3×3 mesh VASP's real part begins with the static tensor:

```
  frequency dependent      REAL DIELECTRIC FUNCTION (independent particle, no local field effects) density-density
     E(ev)        X           Y           Z          XY          YZ          ZX
    0.000000    3.964531    4.046207    3.987161    0.030480   -0.006977    0.010837
```

| Mesh | Distinct points | Bands | Complete to (eV) | Least direct gap (eV) | ε₁(0) along x | Along y | Along z | Mean |
| --- | --- | --- | --- | --- | --- | --- | --- | --- |
| 3×2×2 | 8 | 336 | 25.46 | 3.438 | 3.968 | 4.050 | 3.989 | 4.002 |
| 4×3×3 | 19 | 336 | 25.44 | 3.439 | 3.965 | 4.046 | 3.987 | 3.999 |

A run is complete up to its top band's lowest level, measured from the valence top. VASP rounds the number of bands up to suit its processors, so two meshes can have unlike numbers. The finer mesh is the one used from here on. As a check, the static limit was also summed directly from the dipoles at the mesh's points, as ε = 1 + (8π e²/V) Σ w r²/ΔE, where r² is the squared dipole as a mean over x, y and z, with e² = 14.400 eV Å, V = 801.10 Å³ and w each point's weight with its spins. That gives 3.998, against 3.999 from VASP. Up to 23 eV, where both runs are complete, this sum is 3.958 on the coarser mesh and 3.957 on the finer. The table shows how this sum and the oscillator strengths build up with the transitions' energy.

| Up to (eV) | ε₁(0) so far | Electrons' worth of strength |
| --- | --- | --- |
| 4 | 1.117 | 1.00 |
| 5 | 1.493 | 5.51 |
| 6 | 2.069 | 15.54 |
| 7 | 2.347 | 22.24 |
| 8 | 2.582 | 29.96 |
| 9 | 2.841 | 40.88 |
| 10 | 3.096 | 54.27 |
| 11 | 3.332 | 69.32 |
| 12 | 3.526 | 84.24 |
| 14 | 3.738 | 104.61 |
| 16 | 3.830 | 116.47 |
| 18 | 3.885 | 125.62 |
| 20 | 3.921 | 133.07 |
| 22 | 3.949 | 140.36 |
| 24 | 3.962 | 144.36 |
| 26 | 3.971 | 147.36 |
| 28 | 3.974 | 148.83 |
| 30 | 3.975 | 149.38 |
| all | 3.998 | 166.17 |

A complete set of bands would give about the cell's 192 electrons, so 26 are missing, all in transitions above 25.44 eV. One electron's strength at the energy ΔE adds (4π e² ħ²/mV)/ΔE² = 1.72 eV²/ΔE² to the static permittivity. So the permittivity here is too low, by at most 26 × 1.72/25.44² = 0.07, and by less as far as those transitions lie higher.

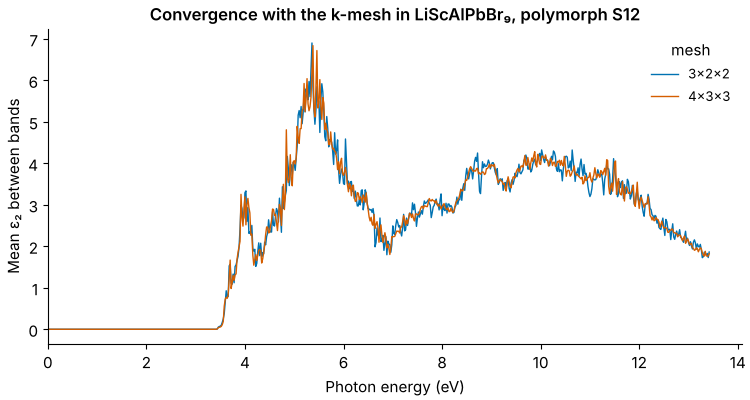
The mean ε₂ of transitions between bands on each k-mesh, as calculated, with no shift and no further smoothing.

#### The gap

The band edges were sought on the finer mesh and in a further run at the held density, at Γ and at the band edges' own points. These are VASP's levels in eV round the gap, where the edges and the least direct gap lie.

```
 k-point     2 :       0.0000   -0.5000    0.0000
  band No.  band energies     occupation
     95      -0.5927      2.00000
     96      -0.3923      2.00000
     97       3.0456      0.00000
     98       3.1289      0.00000
 k-point     3 :       0.0000    0.0000   -0.5000
  band No.  band energies     occupation
     95      -0.5550      2.00000
     96      -0.4234      2.00000
     97       3.0272      0.00000
     98       3.1161      0.00000
```

So r²SCAN+rVV10 has the valence top at (0, -0.5, 0) and the conduction bottom at (0, 0, -0.5), and its gap is 3.0272 − (-0.3923) = 3.420 eV. The least direct gap is 3.438 eV, at (0, -0.5, 0).

A semilocal functional tends to make gaps too narrow, so the levels were calculated again in the hybrid HSE06. A gap needs fewer k-points than a spectrum does. It was run at 500 eV on a 2×2×2 mesh, with the band edges' own points added at no weight where the mesh lacks them. r²SCAN was run first with the same settings and no rVV10, to give the starting orbitals and a gap to compare with.

```
 k-point     3 :       0.0000    0.5000    0.0000
  band No.  band energies     occupation
     95      -0.5871      2.00000
     96      -0.3852      2.00000
     97       3.0603      0.00000
     98       3.1424      0.00000
 k-point     5 :       0.0000    0.0000    0.5000
  band No.  band energies     occupation
     95      -0.5493      2.00000
     96      -0.4155      2.00000
     97       3.0433      0.00000
     98       3.1302      0.00000
```

Its gap is 3.0433 − (-0.3852) = 3.428 eV, and its least direct gap among these few points 3.446 eV. The hybrid then took these settings and cycles.

```
ENCUT = 500
NBANDS = 120
GGA = PE
LHFCALC = True
HFSCREEN = 0.20787
PRECFOCK = Fast
```

```
       N       E                     dE             d eps       ncg     rms          rms(c)
DAV:   1    -0.123861215417E+03   -0.12386E+03   -0.74774E+00  3248   0.244E+01    0.696E+00
DAV:   2    -0.123818245600E+03    0.42970E-01   -0.27759E-01  3152   0.326E+00    0.691E+00
DAV:   3    -0.123763797035E+03    0.54449E-01   -0.84425E-02  3416   0.236E+00    0.576E+00
DAV:   4    -0.123746134403E+03    0.17663E-01   -0.29083E-02  2660   0.140E+00    0.461E+00
DAV:   5    -0.123740109281E+03    0.60251E-02   -0.11604E-02  2212   0.783E-01    0.359E+00
DAV:   6    -0.123737966644E+03    0.21426E-02   -0.54224E-03  2232   0.488E-01    0.272E+00
DAV:   7    -0.123737164481E+03    0.80216E-03   -0.15716E-03  1492   0.298E-01    0.205E+00
DAV:   8    -0.123736848487E+03    0.31599E-03   -0.76434E-04  1212   0.248E-01    0.154E+00
DAV:   9    -0.123736717186E+03    0.13130E-03   -0.43658E-04  1104   0.211E-01
   1 F= -.12373672E+03 E0= -.12373672E+03  d E =-.115102E-23
```

These are its levels at every point that was run.

```
 k-point     1 :       0.0000    0.0000    0.0000
  band No.  band energies     occupation
     95      -1.0377      2.00000
     96      -0.8445      2.00000
     97       3.5458      0.00000
     98       3.6313      0.00000
 k-point     2 :       0.5000    0.0000    0.0000
  band No.  band energies     occupation
     95      -1.0393      2.00000
     96      -0.8677      2.00000
     97       3.6156      0.00000
     98       3.6611      0.00000
 k-point     3 :       0.0000    0.5000    0.0000
  band No.  band energies     occupation
     95      -0.9943      2.00000
     96      -0.8252      2.00000
     97       3.5763      0.00000
     98       3.6380      0.00000
 k-point     4 :       0.5000    0.5000    0.0000
  band No.  band energies     occupation
     95      -1.0023      2.00000
     96      -0.8616      2.00000
     97       3.5960      0.00000
     98       3.6596      0.00000
 k-point     5 :       0.0000    0.0000    0.5000
  band No.  band energies     occupation
     95      -0.9516      2.00000
     96      -0.8556      2.00000
     97       3.5240      0.00000
     98       3.6399      0.00000
 k-point     6 :       0.5000    0.0000    0.5000
  band No.  band energies     occupation
     95      -1.0130      2.00000
     96      -0.9275      2.00000
     97       3.6152      0.00000
     98       3.6600      0.00000
 k-point     7 :       0.0000    0.5000    0.5000
  band No.  band energies     occupation
     95      -0.9626      2.00000
     96      -0.8370      2.00000
     97       3.5722      0.00000
     98       3.6523      0.00000
 k-point     8 :       0.5000    0.5000    0.5000
  band No.  band energies     occupation
     95      -0.9360      2.00000
     96      -0.9005      2.00000
     97       3.6361      0.00000
     98       3.6563      0.00000
```

The valence top lies at (0, 0.5, 0) and the conduction bottom at (0, 0, 0.5), so the gap is 3.5240 − (-0.8252) = 4.349 eV. Among these points the least direct gap is 4.380 eV, at (0, 0, 0.5). At the same settings the hybrid thus changes the gap by +0.921 eV. Those settings, with no rVV10, a lower cutoff and fewer points, take the gap from r²SCAN+rVV10's 3.420 to 3.429 eV, which no error bar here covers. Against the gap of the spectrum's own bands, HSE06's lies 4.3492 − 3.4195 = 0.9297 eV higher. Moving all their empty levels up by that puts their least direct gap at 3.438 + 0.930 = 4.37 eV.

For an error bar both were run again on a 2×1×1 mesh. First r²SCAN, then HSE06:

```
 k-point     3 :       0.0000   -0.5000    0.0000
  band No.  band energies     occupation
     95      -0.5842      2.00000
     96      -0.3814      2.00000
     97       3.0639      0.00000
     98       3.1444      0.00000
 k-point     4 :       0.0000    0.0000   -0.5000
  band No.  band energies     occupation
     95      -0.5463      2.00000
     96      -0.4114      2.00000
     97       3.0467      0.00000
     98       3.1326      0.00000
```

```
 k-point     3 :       0.0000   -0.5000    0.0000
  band No.  band energies     occupation
     95      -0.9881      2.00000
     96      -0.8188      2.00000
     97       3.5782      0.00000
     98       3.6370      0.00000
 k-point     4 :       0.0000    0.0000   -0.5000
  band No.  band energies     occupation
     95      -0.9516      2.00000
     96      -0.8552      2.00000
     97       3.5273      0.00000
     98       3.6439      0.00000
```

Here the gaps are 3.0467 − (-0.3814) = 3.428 eV and 3.5273 − (-0.8188) = 4.346 eV, so the hybrid's change is +0.918 eV. HSE06's gaps on the two meshes differ by |4.3492 − 4.3461| = 0.0031 eV.

Heavy atoms' orbitals make up part of the band edges, so r²SCAN was also run with spinors and spin–orbit coupling, self-consistently on a 2×2×1 mesh with the band edges' own points added. These are the edges without the coupling, and then with it, where each level holds one electron.

```
 k-point     3 :       0.0000    0.5000    0.0000
  band No.  band energies     occupation
     95      -0.5855      2.00000
     96      -0.3850      2.00000
     97       3.0603      0.00000
     98       3.1425      0.00000
 k-point     5 :       0.0000    0.0000   -0.5000
  band No.  band energies     occupation
     95      -0.5470      2.00000
     96      -0.4156      2.00000
     97       3.0433      0.00000
     98       3.1306      0.00000
```

```
 k-point     3 :       0.0000    0.5000    0.0000
  band No.  band energies     occupation
    189      -0.5153      1.00000
    190      -0.5152      1.00000
    191      -0.3400      1.00000
    192      -0.3400      1.00000
    193       2.9192      0.00000
    194       2.9192      0.00000
    195       3.0160      0.00000
    196       3.0160      0.00000
 k-point     1 :       0.0000    0.0000    0.0000
  band No.  band energies     occupation
    189      -0.5037      1.00000
    190      -0.5037      1.00000
    191      -0.3541      1.00000
    192      -0.3541      1.00000
    193       2.8964      0.00000
    194       2.8964      0.00000
    195       3.0634      0.00000
    196       3.0634      0.00000
```

The gap goes from 3.0433 − (-0.3850) = 3.428 eV to 2.8964 − (-0.3400) = 3.236 eV, a change of -0.192 eV. Added to HSE06's gap, that gives 4.16 eV. The spectrum below leaves the coupling out.

#### Which transitions are allowed

A transition's oscillator strength along an axis is f = ΔE |r|² / (ħ²/2m), with r the dipole between its two states, read from VASP's file WAVEDER. It is added up over degenerate levels, for one spin. ħ²/2m is 3.810 eV Å². Here and below, physical constants are CODATA's. V1 is the highest filled band and C1 the lowest empty one. Here a transition counts as allowed if f reaches 0.05 along some axis, as forbidden if it stays under 0.001, and as weak in between. These are the lowest at the points of the further run, among those from at most the 11 highest filled bands to at most the 7 lowest empty ones, with r²SCAN+rVV10's own energies.

At (0, 0.333, 0):

| ΔE (eV) | From | To | r² along x, y, z (Å²) | f along x | f along y | f along z | Kind |
| --- | --- | --- | --- | --- | --- | --- | --- |
| 3.439 | V1 (Br p 98%) | C1 (Sc d 88%) | 0.0019, 0.0005, 0.0051 | 0.0017 | 0.0004 | 0.0046 | weak |
| 3.518 | V1 (Br p 98%) | C2 (Sc d 87%) | 0.0064, 0.0087, 0.0272 | 0.0059 | 0.0081 | 0.0251 | weak |
| 3.556 | V1 (Br p 98%) | C3 (Sc d 86%) | 0.0225, 0.0108, 0.0326 | 0.0210 | 0.0101 | 0.0304 | weak |
| 3.633 | V2 (Br p 94%) | C1 (Sc d 88%) | 0.0051, 0.0034, 0.0129 | 0.0049 | 0.0032 | 0.0123 | weak |
| 3.662 | V3 (Br p 95%) | C1 (Sc d 88%) | 0.0032, 0.0187, 0.0089 | 0.0030 | 0.0180 | 0.0086 | weak |
| 3.704 | V4 (Br p 90%) | C1 (Sc d 88%) | 0.0006, 0.0156, 0.0136 | 0.0006 | 0.0151 | 0.0132 | weak |
| 3.712 | V2 (Br p 94%) | C2 (Sc d 87%) | 0.0200, 0.0319, 0.0147 | 0.0195 | 0.0311 | 0.0143 | weak |
| 3.718 | V1 (Br p 98%) | C4 (Sc d 82%) | 0.0470, 0.0056, 0.0219 | 0.0459 | 0.0055 | 0.0214 | weak |
| 3.741 | V3 (Br p 95%) | C2 (Sc d 87%) | 0.0029, 0.0220, 0.0184 | 0.0028 | 0.0216 | 0.0181 | weak |
| 3.750 | V2 (Br p 94%) | C3 (Sc d 86%) | 0.0144, 0.0448, 0.0125 | 0.0142 | 0.0441 | 0.0123 | weak |
| 3.779 | V3 (Br p 95%) | C3 (Sc d 86%) | 0.0143, 0.0188, 0.0141 | 0.0142 | 0.0186 | 0.0140 | weak |
| 3.783 | V4 (Br p 90%) | C2 (Sc d 87%) | 0.0011, 0.0589, 0.0685 | 0.0011 | 0.0585 | 0.0680 | allowed |

At (0, -0.5, 0):

| ΔE (eV) | From | To | r² along x, y, z (Å²) | f along x | f along y | f along z | Kind |
| --- | --- | --- | --- | --- | --- | --- | --- |
| 3.438 | V1 (Br p 98%) | C1 (Sc d 89%) | 0.0015, 0.0013, 0.0035 | 0.0014 | 0.0012 | 0.0032 | weak |
| 3.521 | V1 (Br p 98%) | C2 (Sc d 87%) | 0.0100, 0.0136, 0.0306 | 0.0092 | 0.0126 | 0.0283 | weak |
| 3.550 | V1 (Br p 98%) | C3 (Sc d 86%) | 0.0251, 0.0042, 0.0261 | 0.0234 | 0.0040 | 0.0244 | weak |
| 3.638 | V2 (Br p 96%) | C1 (Sc d 89%) | 0.0053, 0.0139, 0.0220 | 0.0051 | 0.0133 | 0.0210 | weak |
| 3.680 | V3 (Br p 94%) | C1 (Sc d 89%) | 0.0006, 0.0154, 0.0017 | 0.0006 | 0.0149 | 0.0017 | weak |
| 3.695 | V4 (Br p 88% and Pb s 10%) | C1 (Sc d 89%) | 0.0030, 0.0002, 0.0025 | 0.0029 | 0.0001 | 0.0024 | weak |
| 3.698 | V1 (Br p 98%) | C4 (Sc d 79%) | 0.0381, 0.0087, 0.0105 | 0.0369 | 0.0084 | 0.0102 | weak |
| 3.722 | V2 (Br p 96%) | C2 (Sc d 87%) | 0.0079, 0.0152, 0.0183 | 0.0077 | 0.0148 | 0.0179 | weak |
| 3.751 | V2 (Br p 96%) | C3 (Sc d 86%) | 0.0120, 0.0026, 0.0201 | 0.0118 | 0.0026 | 0.0198 | weak |
| 3.763 | V3 (Br p 94%) | C2 (Sc d 87%) | 0.0001, 0.0146, 0.0073 | 0.0001 | 0.0144 | 0.0072 | weak |
| 3.778 | V4 (Br p 88% and Pb s 10%) | C2 (Sc d 87%) | 0.0035, 0.0372, 0.0224 | 0.0035 | 0.0369 | 0.0222 | weak |
| 3.792 | V3 (Br p 94%) | C3 (Sc d 86%) | 0.0313, 0.0686, 0.0362 | 0.0312 | 0.0683 | 0.0361 | allowed |

At (0, 0, -0.5):

| ΔE (eV) | From | To | r² along x, y, z (Å²) | f along x | f along y | f along z | Kind |
| --- | --- | --- | --- | --- | --- | --- | --- |
| 3.451 | V1 (Br p 97%) | C1 (Sc d 86%) | 0.0003, 0.0004, 0.0037 | 0.0003 | 0.0004 | 0.0033 | weak |
| 3.539 | V1 (Br p 97%) | C2 (Sc d 87%) | 0.0055, 0.0003, 0.0014 | 0.0051 | 0.0003 | 0.0013 | weak |
| 3.579 | V1 (Br p 97%) | C3 (Sc d 86%) | 0.0159, 0.0091, 0.0591 | 0.0149 | 0.0086 | 0.0555 | allowed |
| 3.582 | V2 (Br p 90%) | C1 (Sc d 86%) | 0.0016, 0.0047, 0.0315 | 0.0015 | 0.0044 | 0.0297 | weak |
| 3.655 | V3 (Br p 89%) | C1 (Sc d 86%) | 0.0013, 0.0128, 0.0023 | 0.0012 | 0.0123 | 0.0022 | weak |
| 3.671 | V2 (Br p 90%) | C2 (Sc d 87%) | 0.0055, 0.0032, 0.0002 | 0.0053 | 0.0031 | 0.0002 | weak |
| 3.681 | V4 (Br p 98%) | C1 (Sc d 86%) | 0.0027, 0.0006, 0.0031 | 0.0026 | 0.0006 | 0.0030 | weak |
| 3.711 | V2 (Br p 90%) | C3 (Sc d 86%) | 0.0107, 0.0204, 0.0023 | 0.0105 | 0.0198 | 0.0023 | weak |
| 3.744 | V3 (Br p 89%) | C2 (Sc d 87%) | 0.0192, 0.1308, 0.0270 | 0.0189 | 0.1285 | 0.0265 | allowed |
| 3.769 | V4 (Br p 98%) | C2 (Sc d 87%) | 0.0282, 0.0130, 0.0282 | 0.0279 | 0.0129 | 0.0279 | weak |
| 3.784 | V3 (Br p 89%) | C3 (Sc d 86%) | 0.0105, 0.0036, 0.0021 | 0.0104 | 0.0035 | 0.0021 | weak |
| 3.796 | V1 (Br p 97%) | C4 (Sc d 89%) | 0.1154, 0.0110, 0.0301 | 0.1150 | 0.0110 | 0.0300 | allowed |

At Γ:

| ΔE (eV) | From | To | r² along x, y, z (Å²) | f along x | f along y | f along z | Kind |
| --- | --- | --- | --- | --- | --- | --- | --- |
| 3.452 | V1 (Br p 97%) | C1 (Sc d 87%) | 0.0001, 0.0004, 0.0037 | 0.0001 | 0.0003 | 0.0034 | weak |
| 3.518 | V1 (Br p 97%) | C2 (Sc d 87%) | 0.0029, 0.0004, 0.0049 | 0.0027 | 0.0003 | 0.0046 | weak |
| 3.554 | V1 (Br p 97%) | C3 (Sc d 86%) | 0.0212, 0.0121, 0.0530 | 0.0198 | 0.0113 | 0.0494 | weak |
| 3.654 | V2 (Br p 98%) | C1 (Sc d 87%) | 0.0039, 0.0041, 0.0004 | 0.0038 | 0.0039 | 0.0004 | weak |
| 3.677 | V3 (Br p 95%) | C1 (Sc d 87%) | 0.0011, 0.0201, 0.0001 | 0.0010 | 0.0194 | 0.0001 | weak |
| 3.694 | V4 (Br p 92%) | C1 (Sc d 87%) | 0.0006, 0.0063, 0.0000 | 0.0006 | 0.0062 | 0.0000 | weak |
| 3.719 | V2 (Br p 98%) | C2 (Sc d 87%) | 0.0355, 0.0517, 0.0937 | 0.0347 | 0.0505 | 0.0914 | allowed |
| 3.742 | V3 (Br p 95%) | C2 (Sc d 87%) | 0.0035, 0.0022, 0.0016 | 0.0035 | 0.0021 | 0.0016 | weak |
| 3.756 | V2 (Br p 98%) | C3 (Sc d 86%) | 0.0141, 0.0002, 0.0009 | 0.0139 | 0.0001 | 0.0009 | weak |
| 3.759 | V4 (Br p 92%) | C2 (Sc d 87%) | 0.0227, 0.0118, 0.0538 | 0.0224 | 0.0116 | 0.0531 | allowed |
| 3.761 | V5 (Br p 94%) | C1 (Sc d 87%) | 0.0005, 0.0025, 0.0005 | 0.0005 | 0.0025 | 0.0005 | weak |
| 3.768 | V1 (Br p 97%) | C4 (Sc d 88%) | 0.1363, 0.0086, 0.0573 | 0.1348 | 0.0085 | 0.0566 | allowed |

The lowest transition, at (0, -0.5, 0), goes from Br p 98% to Sc d 89%. It is weak, with f = 0.003 along z. The lowest allowed one at the points listed lies 0.141 eV higher, at (0, 0, -0.5).

#### The spectrum

These are rows of VASP's imaginary part, every 0.1 eV and then every 0.5, on the 4×3×3 mesh, from just under the gap, before any shift.

```
  frequency dependent IMAGINARY DIELECTRIC FUNCTION (independent particle, no local field effects) density-density
     E(ev)      X         Y         Z        XY        YZ        ZX
    3.200000    0.000000    0.000000    0.000000    0.000000    0.000000    0.000000
    3.300000    0.000000    0.000000    0.000000    0.000000    0.000000    0.000000
    3.400000    0.000000    0.000000    0.000000    0.000000    0.000000    0.000000
    3.500000    0.042169    0.060187    0.060582    0.038200    0.023950    0.032939
    3.600000    0.573997    1.022422    0.674415    0.407879    0.002832    0.206103
    3.700000    1.329357    2.452175    2.009039    0.101881   -0.286714   -0.142611
    3.800000    0.965801    1.889224    1.064444    0.254217   -0.255969    0.107434
    3.900000    1.511681    3.076346    1.368650    0.626341   -0.035322    0.293978
    4.000000    2.451010    3.992588    3.182544    0.676202    0.589551    0.189004
    4.100000    2.299618    3.514562    3.226856   -0.658770    0.062983   -0.547361
    4.200000    1.134813    1.777862    1.926070   -0.107586    0.203669   -0.143396
    4.300000    1.470405    2.163057    2.056889    0.053680    0.048087    0.060708
    4.400000    1.938601    2.230009    1.834875   -0.265137    0.296514   -0.461372
    4.500000    2.706978    2.321106    1.961853   -0.405862    0.054118   -0.447903
    4.600000    2.710542    2.619387    2.789994   -0.088323   -0.201448   -0.596741
    4.700000    2.623934    3.949339    2.447459    0.756959   -0.185464   -0.259703
    4.800000    2.736995    2.974000    2.917411    0.168159    0.245359   -0.315365
    4.900000    3.641253    3.139592    3.979129   -0.021531   -0.022360   -0.292191
    5.000000    4.004484    3.672555    4.205653    0.249598   -0.379047   -0.398707
    5.100000    5.127077    3.999960    4.037226   -0.472631   -0.447307    0.048578
    5.200000    5.969424    5.948867    6.587441   -0.622603   -0.787346    0.267543
    5.300000    5.076774    4.609933    5.797372   -0.312495   -0.433295    0.687073
    5.400000    5.597799    4.217161    5.600857    0.121326   -0.479862    0.643439
    5.500000    5.724481    5.132367    5.463954   -0.134734   -0.682077    0.364733
    5.600000    5.687507    5.114564    5.829406   -0.216846   -0.300599   -0.184777
    5.700000    4.484708    4.081459    4.688334    0.004948    0.192194   -0.108526
    5.800000    3.940992    4.453881    4.764894   -0.125315    0.128768    0.227728
    5.900000    3.970724    4.409634    4.110113   -0.446626   -0.224106    0.341490
    6.000000    3.332616    3.825352    3.967822   -0.274009    0.181894    0.221410
    6.100000    3.247923    3.548983    2.935940   -0.030508    0.235446    0.105124
    6.200000    3.436599    3.755554    3.332879    0.219542    0.528609    0.398777
    6.300000    3.344885    3.626878    2.846249   -0.154333    0.546074    0.245667
    6.400000    3.202118    3.883996    2.761805   -0.099655    0.543211    0.066908
    6.500000    2.749331    3.231856    2.663423    0.075941    0.438813    0.305507
    6.600000    2.148666    2.779671    2.358308    0.115310    0.466890   -0.034723
    6.700000    2.681205    2.529350    2.256759    0.458649    0.311199    0.298643
    6.800000    2.071982    2.152459    2.022288    0.036468    0.126398    0.007158
    6.900000    1.823751    2.129362    2.120344    0.080678    0.066548   -0.054963
    7.000000    2.051035    2.019142    2.570259    0.141145   -0.263106   -0.082020
    7.100000    2.248382    1.951641    2.799924   -0.043456   -0.101595   -0.255911
    7.200000    2.396165    2.377253    3.022290   -0.249895   -0.139106   -0.312019
    7.300000    2.329441    2.426852    2.893799   -0.295147   -0.279647   -0.086645
    7.400000    2.652338    2.533773    3.114345   -0.442198   -0.206578    0.242921
    7.500000    2.598420    2.740693    2.936789   -0.132846    0.044478    0.334675
    7.600000    3.260252    2.822040    2.776457    0.200390   -0.131601    0.327471
    7.700000    3.215668    3.021150    2.586696    0.205389   -0.107450    0.161182
    7.800000    3.543425    3.221948    2.651292    0.107644   -0.037820    0.120589
    7.900000    3.127387    3.238404    2.623190    0.044504   -0.307160    0.027951
    8.000000    3.173548    2.945215    2.730033   -0.024729   -0.197315    0.059532
    8.100000    3.245788    2.749844    2.591118    0.215062   -0.065358   -0.010889
    8.200000    3.072890    2.776381    2.674150    0.142302   -0.142051    0.094712
    8.300000    3.356271    3.071449    2.875386   -0.117104   -0.080290   -0.056205
    8.400000    3.510244    3.263898    3.181694   -0.201698   -0.212216    0.014067
    8.500000    3.784365    3.461973    3.475004    0.080556   -0.209748   -0.055951
    8.600000    4.291455    3.541406    3.794546    0.063078   -0.301178    0.347283
    8.700000    4.012269    3.845847    3.794670   -0.051881   -0.238251   -0.013860
    8.800000    3.540579    3.802332    3.986169    0.142120   -0.387238   -0.201246
    8.900000    3.928070    3.623766    4.134409   -0.112716   -0.111872   -0.199101
    9.000000    4.001851    3.417106    4.470945   -0.267100   -0.121701    0.000524
    9.100000    3.901564    3.288957    4.038945   -0.359281   -0.028077   -0.114259
    9.200000    4.063473    3.087100    3.571031   -0.085135    0.096434   -0.008169
    9.300000    3.571964    3.068224    3.277075   -0.116658    0.082670   -0.237138
    9.400000    3.593037    3.318193    3.289683   -0.064292   -0.034530   -0.298169
    9.500000    3.929484    3.721011    3.655064    0.061731    0.136142   -0.226426
    9.600000    3.830278    4.038019    3.868906    0.041098    0.032287   -0.137281
    9.700000    3.993301    3.921179    3.833266   -0.111364    0.161412   -0.144778
    9.800000    3.870862    4.179940    4.051847    0.021802   -0.009054   -0.105536
    9.900000    3.987185    4.038260    3.965845   -0.076601   -0.004437    0.041702
   10.000000    4.037094    3.880166    3.886546   -0.045899    0.116142   -0.045860
   10.100000    4.129976    4.221210    4.275482   -0.068913   -0.218998    0.052515
   10.200000    3.961473    3.927610    4.465640    0.031333   -0.030619   -0.062462
   10.300000    3.909792    3.600122    4.225156    0.114173    0.151155   -0.048321
   10.400000    4.017587    3.694364    3.969826    0.142696   -0.005176   -0.009723
   10.500000    3.972345    3.823361    4.175208    0.046564    0.196555    0.108700
   10.600000    3.770414    3.441152    3.843219    0.111445    0.214925   -0.065356
   10.700000    3.737456    3.658770    3.805858    0.019411    0.118293   -0.144443
   10.800000    3.685481    3.549954    3.688368    0.028418    0.111469    0.035187
   10.900000    3.820600    3.553615    3.916182   -0.085713    0.074479   -0.043490
   11.000000    4.054067    4.061452    3.795712   -0.106320    0.258120    0.051378
   11.100000    4.079938    4.004161    3.929867   -0.105893   -0.067160   -0.120108
   11.200000    3.488531    3.859509    3.529613   -0.406668    0.009279    0.044995
   11.300000    3.553832    4.072794    4.089364   -0.125803    0.004723    0.074397
   11.400000    3.173715    3.258757    3.364962    0.013332    0.012343    0.060258
   11.500000    3.641354    4.081709    4.448159    0.335499   -0.209839   -0.297192
   11.600000    3.343459    3.431452    3.151034    0.186834    0.006357    0.077766
   11.700000    2.891204    3.294401    3.023901    0.033139    0.004625   -0.026873
   11.800000    3.142416    3.503557    3.343023    0.098997   -0.221376    0.110353
   11.900000    2.943691    2.986511    2.924051    0.200639    0.066292    0.005812
   12.000000    2.699115    2.966425    3.022854    0.159743   -0.018064    0.092604
   12.100000    2.614112    3.191484    2.970416   -0.160250   -0.010025    0.068514
   12.200000    2.889454    3.161666    2.922517   -0.227478   -0.012748    0.205311
   12.300000    2.554630    2.679231    2.526369    0.133645    0.141520    0.011628
   12.400000    2.612834    2.656297    2.509038   -0.024385    0.130174    0.104639
   12.500000    2.556648    2.481478    2.200770    0.055331    0.045850    0.060121
   12.600000    2.281083    2.367654    2.317759    0.063341    0.126778    0.094644
   12.700000    2.317501    2.342773    2.251913   -0.051221    0.042588   -0.062395
   12.800000    2.289611    2.305920    2.230669    0.026147    0.067662   -0.014527
   12.900000    2.244856    2.224069    2.197111    0.098109    0.126482    0.029517
   13.000000    2.106255    2.149021    2.164098    0.022280    0.112789   -0.079383
   13.100000    1.995062    1.900463    1.939983   -0.019270    0.046184   -0.022076
   13.200000    1.891592    1.974180    1.747533    0.042277    0.026279    0.016519
   13.300000    1.834198    1.764541    1.786494   -0.011571   -0.036990   -0.031708
   13.400000    1.797090    1.754268    1.738052    0.030769    0.040949   -0.073522
   13.500000    1.897491    1.709992    1.664038   -0.045879   -0.035127   -0.068110
   14.000000    1.422597    1.396850    1.391131    0.101036   -0.044132   -0.077814
   14.500000    1.220658    1.084033    1.177267   -0.021047   -0.041113    0.005675
   15.000000    0.996151    1.009345    0.945186   -0.033894   -0.026615    0.016823
   15.500000    0.899929    0.970598    0.925285   -0.005995    0.028404    0.041483
   16.000000    0.827599    0.857516    0.820601   -0.019484    0.023211    0.003420
   16.500000    0.723682    0.747838    0.766870    0.006220    0.012298    0.002674
   17.000000    0.780183    0.811281    0.769807   -0.080701    0.019001   -0.055252
   17.500000    0.664032    0.709124    0.712789   -0.000663    0.010908   -0.019018
   18.000000    0.599238    0.585761    0.606051    0.001284    0.003996   -0.000387
   18.500000    0.569543    0.567799    0.578230   -0.018797   -0.003399    0.004653
   19.000000    0.502177    0.536832    0.519430    0.001263   -0.027237   -0.018790
   19.500000    0.483220    0.487197    0.478347   -0.000251   -0.013758    0.006428
   20.000000    0.465406    0.468707    0.516861    0.015613    0.042874    0.028192
   20.500000    0.540650    0.583139    0.562575   -0.008340    0.012397    0.033689
   21.000000    0.647945    0.546304    0.546736    0.011153   -0.063452    0.067581
   21.500000    0.391878    0.449010    0.392294    0.014139    0.012091    0.011281
   22.000000    0.304081    0.292096    0.286562    0.005622    0.009092   -0.003964
   22.500000    0.255256    0.258633    0.260923   -0.005719    0.004787   -0.000405
   23.000000    0.236018    0.230220    0.230525    0.002260    0.002088    0.004172
   23.500000    0.216582    0.220057    0.210125   -0.000459    0.003287   -0.005896
   24.000000    0.184047    0.193775    0.191101    0.004095    0.002190   -0.000547
```

Every transition under 30 eV was moved up by the 0.930 eV that brings the gap to HSE06's, with its dipole kept, and ε₁ was found again. That takes the mean static permittivity from 4.00 to 3.66, with principal values from 3.62 to 3.70.

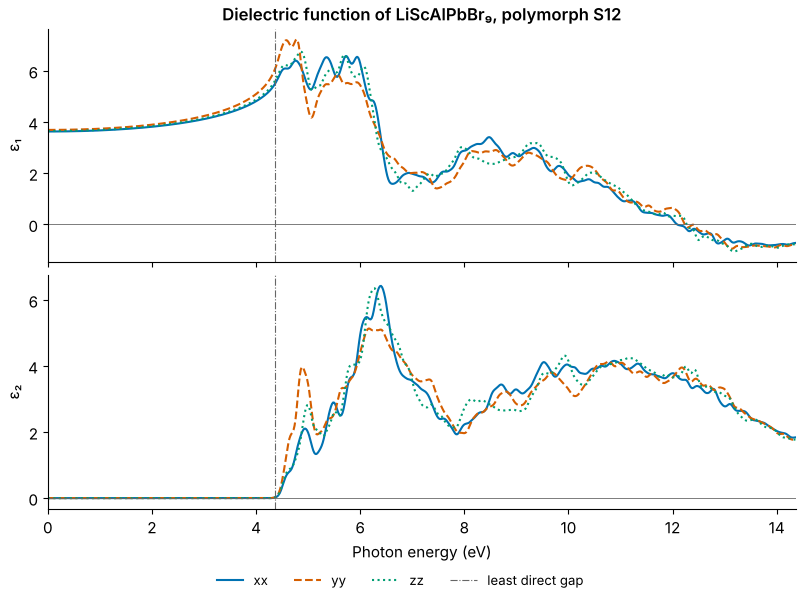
The real (top) and imaginary (bottom) diagonal parts of the dielectric tensor from independent transitions in r²SCAN+rVV10, moved up by 0.93 eV to HSE06's gap, smoothed by 0.05 eV.

The table gives the tensor that results, in the axes above, each value as a mean over 0.02 eV. The complex index is n + ik = √ε, the absorption coefficient is α = 4πk/λ, and the reflectance face on is |(√ε − 1)/(√ε + 1)|². In the table n, k and α are those of the mean of the tensor's diagonal, and R is the mean over its three principal polarisations.

| Energy (eV) | ε₁ xx | ε₁ yy | ε₁ zz | ε₁ xy | ε₁ xz | ε₁ yz | ε₂ xx | ε₂ yy | ε₂ zz | ε₂ xy | ε₂ xz | ε₂ yz | n | k | α (1/µm) | R (%) |
| --- | --- | --- | --- | --- | --- | --- | --- | --- | --- | --- | --- | --- | --- | --- | --- | --- |
| 0.0 | 3.63 | 3.69 | 3.65 | 0.02 | 0.01 | -0.01 | 0.00 | 0.00 | 0.00 | 0.00 | 0.00 | 0.00 | 1.913 | 0.000 | 0.00 | 9.8 |
| 0.5 | 3.64 | 3.71 | 3.66 | 0.02 | 0.01 | -0.01 | 0.00 | 0.00 | 0.00 | 0.00 | 0.00 | 0.00 | 1.916 | 0.000 | 0.00 | 9.9 |
| 1.0 | 3.68 | 3.74 | 3.69 | 0.03 | 0.01 | -0.01 | 0.00 | 0.00 | 0.00 | 0.00 | 0.00 | 0.00 | 1.924 | 0.000 | 0.00 | 10.0 |
| 1.5 | 3.73 | 3.80 | 3.75 | 0.03 | 0.01 | -0.01 | 0.00 | 0.00 | 0.00 | 0.00 | 0.00 | 0.00 | 1.940 | 0.000 | 0.00 | 10.2 |
| 2.0 | 3.82 | 3.90 | 3.84 | 0.03 | 0.01 | -0.01 | 0.00 | 0.00 | 0.00 | 0.00 | 0.00 | 0.00 | 1.963 | 0.000 | 0.00 | 10.6 |
| 2.5 | 3.94 | 4.04 | 3.97 | 0.04 | 0.01 | -0.01 | 0.00 | 0.00 | 0.00 | 0.00 | 0.00 | 0.00 | 1.995 | 0.000 | 0.00 | 11.0 |
| 3.0 | 4.12 | 4.24 | 4.15 | 0.04 | 0.01 | -0.01 | 0.00 | 0.00 | 0.00 | 0.00 | 0.00 | 0.00 | 2.042 | 0.000 | 0.00 | 11.7 |
| 3.4 | 4.32 | 4.47 | 4.36 | 0.06 | 0.01 | -0.01 | 0.00 | 0.00 | 0.00 | 0.00 | 0.00 | 0.00 | 2.093 | 0.000 | 0.00 | 12.5 |
| 3.5 | 4.38 | 4.55 | 4.42 | 0.06 | 0.01 | -0.01 | 0.00 | 0.00 | 0.00 | 0.00 | 0.00 | 0.00 | 2.109 | 0.000 | 0.00 | 12.7 |
| 3.6 | 4.45 | 4.63 | 4.49 | 0.07 | 0.02 | -0.01 | 0.00 | 0.00 | 0.00 | 0.00 | 0.00 | 0.00 | 2.127 | 0.000 | 0.00 | 13.0 |
| 3.7 | 4.52 | 4.72 | 4.57 | 0.07 | 0.02 | -0.01 | 0.00 | 0.00 | 0.00 | 0.00 | 0.00 | 0.00 | 2.146 | 0.000 | 0.00 | 13.3 |
| 3.8 | 4.61 | 4.83 | 4.66 | 0.08 | 0.02 | 0.00 | 0.00 | 0.00 | 0.00 | 0.00 | 0.00 | 0.00 | 2.168 | 0.000 | 0.00 | 13.6 |
| 3.9 | 4.70 | 4.95 | 4.76 | 0.09 | 0.02 | 0.00 | 0.00 | 0.00 | 0.00 | 0.00 | 0.00 | 0.00 | 2.192 | 0.000 | 0.00 | 13.9 |
| 4.0 | 4.81 | 5.09 | 4.88 | 0.10 | 0.02 | 0.00 | 0.00 | 0.00 | 0.00 | 0.00 | 0.00 | 0.00 | 2.220 | 0.000 | 0.00 | 14.3 |
| 4.1 | 4.94 | 5.26 | 5.01 | 0.12 | 0.03 | 0.00 | 0.00 | 0.00 | 0.00 | 0.00 | 0.00 | 0.00 | 2.252 | 0.000 | 0.00 | 14.8 |
| 4.2 | 5.10 | 5.48 | 5.18 | 0.15 | 0.03 | 0.00 | 0.00 | 0.00 | 0.00 | 0.00 | 0.00 | 0.00 | 2.292 | 0.000 | 0.00 | 15.4 |
| 4.3 | 5.30 | 5.77 | 5.40 | 0.19 | 0.05 | 0.01 | 0.00 | 0.00 | 0.00 | 0.00 | 0.00 | 0.00 | 2.343 | 0.000 | 0.00 | 16.1 |
| 4.4 | 5.60 | 6.22 | 5.72 | 0.27 | 0.09 | 0.02 | 0.03 | 0.05 | 0.05 | 0.03 | 0.03 | 0.02 | 2.418 | 0.009 | 0.41 | 17.2 |
| 4.5 | 6.15 | 7.16 | 6.31 | 0.47 | 0.13 | -0.02 | 0.29 | 0.48 | 0.36 | 0.18 | 0.18 | 0.01 | 2.559 | 0.074 | 3.37 | 19.2 |
| 4.6 | 6.12 | 7.62 | 6.39 | 0.23 | -0.05 | -0.03 | 0.77 | 1.56 | 0.76 | 0.49 | 0.18 | 0.13 | 2.598 | 0.198 | 9.25 | 19.9 |
| 4.7 | 6.32 | 6.60 | 6.45 | 0.29 | 0.02 | -0.16 | 0.92 | 1.95 | 0.83 | 0.19 | 0.17 | 0.10 | 2.552 | 0.242 | 11.54 | 19.5 |
| 4.8 | 6.31 | 7.62 | 6.55 | 0.44 | -0.01 | 0.11 | 1.72 | 2.90 | 1.15 | 0.88 | 0.28 | 0.05 | 2.638 | 0.365 | 17.74 | 21.1 |
| 4.9 | 6.17 | 5.41 | 7.00 | -0.64 | -0.40 | 0.24 | 2.18 | 3.75 | 2.15 | 1.26 | 0.50 | 0.62 | 2.544 | 0.529 | 26.26 | 21.5 |
| 5.0 | 5.35 | 4.28 | 5.86 | -1.18 | -0.50 | -0.02 | 2.03 | 3.72 | 3.38 | 0.30 | -0.20 | 0.23 | 2.362 | 0.644 | 32.65 | 19.8 |
| 5.1 | 5.25 | 4.04 | 5.20 | -0.26 | -0.05 | -0.02 | 1.22 | 1.87 | 1.89 | -0.18 | -0.19 | 0.10 | 2.228 | 0.373 | 19.27 | 15.7 |
| 5.2 | 6.00 | 5.20 | 5.44 | -0.32 | -0.13 | -0.15 | 1.41 | 1.97 | 2.14 | 0.07 | 0.09 | 0.22 | 2.387 | 0.385 | 20.30 | 17.9 |
| 5.3 | 6.53 | 5.52 | 5.79 | -0.48 | -0.60 | 0.05 | 1.65 | 1.96 | 1.71 | -0.22 | -0.17 | 0.12 | 2.465 | 0.360 | 19.33 | 18.7 |
| 5.4 | 6.48 | 5.31 | 5.80 | -0.01 | -0.08 | -0.41 | 2.62 | 2.44 | 2.12 | -0.60 | -0.55 | 0.18 | 2.469 | 0.484 | 26.51 | 19.5 |
| 5.5 | 5.84 | 5.75 | 6.07 | 0.27 | 0.04 | -0.31 | 3.27 | 2.47 | 2.94 | -0.16 | -0.73 | -0.10 | 2.494 | 0.580 | 32.32 | 20.5 |
| 5.6 | 5.91 | 6.18 | 6.12 | 0.52 | 0.31 | -0.17 | 2.32 | 3.16 | 2.17 | 0.39 | -0.26 | -0.24 | 2.515 | 0.507 | 28.75 | 20.2 |
| 5.7 | 6.76 | 5.48 | 6.71 | -0.10 | 0.20 | -0.18 | 2.93 | 3.33 | 3.61 | 0.30 | -0.82 | 0.10 | 2.592 | 0.635 | 36.66 | 22.2 |
| 5.8 | 6.05 | 5.23 | 5.70 | -0.45 | 0.55 | -0.32 | 3.53 | 3.70 | 3.57 | 0.38 | -0.11 | 0.07 | 2.486 | 0.723 | 42.53 | 21.7 |
| 5.9 | 6.63 | 5.59 | 5.90 | -0.41 | 0.44 | -0.46 | 3.47 | 3.88 | 3.92 | 0.20 | 0.01 | -0.44 | 2.565 | 0.732 | 43.77 | 22.6 |
| 6.0 | 6.38 | 5.27 | 5.86 | -0.62 | 0.70 | -0.05 | 5.39 | 4.78 | 4.10 | -0.02 | -0.10 | -0.57 | 2.585 | 0.920 | 55.92 | 24.6 |
| 6.1 | 5.45 | 5.09 | 6.53 | 0.12 | 0.57 | -0.20 | 5.68 | 4.93 | 5.25 | -0.38 | 0.19 | -0.46 | 2.594 | 1.020 | 63.04 | 25.7 |
| 6.2 | 4.59 | 3.97 | 4.78 | -0.05 | 0.77 | 0.28 | 5.30 | 5.32 | 6.57 | 0.14 | 0.49 | -0.53 | 2.419 | 1.184 | 74.43 | 26.0 |
| 6.3 | 4.86 | 3.69 | 3.60 | 0.59 | 0.31 | 0.24 | 6.81 | 5.70 | 7.12 | -0.04 | 1.31 | -0.23 | 2.423 | 1.350 | 86.22 | 28.3 |
| 6.4 | 2.87 | 3.15 | 2.76 | -0.56 | -0.43 | -0.01 | 6.94 | 5.36 | 5.72 | 1.07 | 0.70 | -0.09 | 2.192 | 1.370 | 88.87 | 27.3 |
| 6.5 | 2.12 | 2.99 | 2.85 | -0.10 | -0.42 | 0.52 | 6.14 | 4.72 | 5.13 | -0.09 | 0.18 | -0.29 | 2.075 | 1.285 | 84.63 | 25.5 |
| 6.6 | 1.58 | 2.54 | 2.10 | -0.01 | 0.00 | 0.57 | 4.86 | 4.49 | 5.00 | 0.18 | -0.05 | 0.19 | 1.909 | 1.253 | 83.81 | 24.1 |
| 6.7 | 1.57 | 2.38 | 1.97 | -0.19 | 0.24 | 0.24 | 4.08 | 4.45 | 4.68 | 0.01 | 0.13 | 0.12 | 1.843 | 1.194 | 81.09 | 22.6 |
| 6.8 | 1.92 | 2.20 | 1.38 | -0.24 | 0.12 | 0.19 | 3.62 | 4.07 | 4.25 | -0.28 | 0.38 | -0.09 | 1.763 | 1.129 | 77.83 | 20.9 |
| 6.9 | 1.89 | 1.92 | 1.53 | 0.17 | -0.12 | 0.51 | 3.63 | 4.01 | 4.16 | -0.38 | 0.32 | 0.03 | 1.747 | 1.126 | 78.78 | 20.8 |
| 7.0 | 1.83 | 2.00 | 1.03 | 0.18 | -0.05 | 0.44 | 3.57 | 3.61 | 3.61 | 0.18 | 0.22 | 0.15 | 1.668 | 1.078 | 76.48 | 19.8 |
| 7.1 | 1.95 | 2.07 | 1.64 | 0.22 | 0.06 | 0.42 | 3.50 | 3.45 | 3.07 | 0.00 | 0.20 | 0.38 | 1.692 | 0.987 | 71.04 | 17.7 |
| 7.2 | 1.95 | 2.19 | 1.83 | -0.20 | -0.16 | 0.35 | 3.28 | 3.60 | 2.72 | -0.03 | 0.29 | 0.36 | 1.696 | 0.943 | 68.81 | 16.8 |
| 7.3 | 1.71 | 2.00 | 1.95 | 0.13 | -0.03 | 0.15 | 3.16 | 3.53 | 2.61 | 0.00 | 0.05 | 0.47 | 1.660 | 0.933 | 69.04 | 16.3 |
| 7.4 | 1.67 | 1.43 | 1.76 | 0.31 | -0.07 | -0.11 | 2.75 | 3.64 | 3.08 | -0.01 | 0.31 | 0.65 | 1.607 | 0.982 | 73.68 | 17.1 |
| 7.5 | 1.84 | 1.40 | 1.98 | 0.22 | -0.22 | -0.12 | 2.40 | 2.96 | 2.49 | 0.06 | 0.06 | 0.54 | 1.562 | 0.837 | 63.64 | 14.2 |
| 7.6 | 2.18 | 1.50 | 1.95 | 0.09 | -0.08 | -0.44 | 2.50 | 2.71 | 2.48 | 0.34 | 0.18 | 0.54 | 1.590 | 0.806 | 62.11 | 13.9 |
| 7.7 | 1.98 | 1.49 | 2.27 | -0.32 | -0.42 | -0.58 | 2.27 | 2.62 | 2.26 | 0.32 | 0.09 | 0.21 | 1.576 | 0.756 | 59.03 | 13.5 |
| 7.8 | 2.10 | 1.74 | 2.44 | -0.16 | -0.17 | -0.47 | 1.99 | 2.14 | 2.10 | 0.07 | -0.12 | 0.10 | 1.587 | 0.654 | 51.68 | 11.2 |
| 7.9 | 2.86 | 2.29 | 3.14 | -0.17 | -0.24 | -0.48 | 2.05 | 1.94 | 2.32 | 0.12 | -0.10 | -0.22 | 1.766 | 0.595 | 47.68 | 11.8 |
| 8.0 | 2.87 | 2.44 | 3.07 | -0.28 | -0.11 | -0.15 | 2.31 | 1.86 | 2.84 | -0.05 | -0.40 | -0.23 | 1.794 | 0.651 | 52.81 | 12.7 |
| 8.1 | 3.04 | 2.93 | 2.83 | -0.30 | 0.08 | -0.20 | 2.19 | 2.13 | 3.07 | -0.15 | -0.28 | -0.10 | 1.839 | 0.670 | 55.02 | 13.6 |
| 8.2 | 3.06 | 2.81 | 2.59 | -0.14 | 0.28 | -0.23 | 2.37 | 2.42 | 2.92 | -0.22 | -0.11 | -0.17 | 1.822 | 0.705 | 58.61 | 13.9 |
| 8.3 | 3.05 | 2.68 | 2.65 | 0.02 | 0.38 | -0.14 | 2.59 | 2.64 | 2.96 | -0.38 | 0.10 | -0.21 | 1.830 | 0.746 | 62.78 | 14.6 |
| 8.4 | 3.27 | 2.93 | 2.42 | 0.32 | 0.16 | -0.02 | 2.63 | 2.74 | 2.98 | -0.27 | 0.37 | -0.09 | 1.854 | 0.750 | 63.85 | 15.0 |
| 8.5 | 3.51 | 2.83 | 2.38 | 0.38 | -0.01 | -0.13 | 3.11 | 2.80 | 2.86 | 0.07 | 0.28 | -0.14 | 1.875 | 0.780 | 67.21 | 15.6 |
| 8.6 | 3.08 | 2.99 | 2.31 | 0.14 | -0.17 | -0.12 | 3.28 | 2.88 | 2.73 | 0.18 | 0.24 | -0.10 | 1.853 | 0.800 | 69.72 | 15.6 |
| 8.7 | 2.92 | 2.71 | 2.46 | -0.05 | -0.18 | -0.14 | 3.51 | 3.13 | 2.65 | 0.19 | 0.17 | -0.09 | 1.844 | 0.840 | 74.06 | 16.1 |
| 8.8 | 2.58 | 2.56 | 2.57 | -0.12 | -0.18 | -0.15 | 3.28 | 3.27 | 2.66 | 0.10 | 0.05 | -0.31 | 1.813 | 0.847 | 75.59 | 15.9 |
| 8.9 | 2.80 | 2.23 | 2.61 | 0.01 | -0.15 | 0.07 | 3.09 | 3.10 | 2.62 | -0.06 | 0.07 | -0.24 | 1.794 | 0.818 | 73.77 | 15.4 |
| 9.0 | 2.64 | 2.36 | 2.62 | 0.09 | -0.14 | 0.09 | 3.35 | 2.81 | 2.61 | 0.10 | 0.03 | -0.11 | 1.790 | 0.816 | 74.46 | 15.3 |
| 9.1 | 2.69 | 2.58 | 2.85 | -0.14 | -0.09 | -0.11 | 3.13 | 2.82 | 2.70 | 0.16 | 0.05 | -0.07 | 1.825 | 0.789 | 72.81 | 15.2 |
| 9.2 | 2.92 | 2.84 | 3.16 | -0.26 | -0.14 | -0.01 | 3.33 | 2.97 | 2.74 | -0.01 | -0.05 | -0.10 | 1.898 | 0.794 | 73.99 | 15.9 |
| 9.3 | 3.04 | 2.78 | 3.17 | -0.12 | -0.09 | -0.10 | 3.41 | 3.30 | 3.23 | -0.15 | 0.04 | -0.19 | 1.932 | 0.857 | 80.82 | 17.2 |
| 9.4 | 2.90 | 2.72 | 3.28 | 0.14 | -0.05 | -0.03 | 3.86 | 3.42 | 3.37 | -0.06 | -0.06 | -0.23 | 1.949 | 0.911 | 86.75 | 18.2 |
| 9.5 | 2.71 | 2.51 | 2.93 | -0.05 | -0.06 | 0.02 | 4.27 | 3.55 | 3.87 | 0.03 | 0.38 | -0.30 | 1.932 | 1.009 | 97.14 | 19.6 |
| 9.6 | 2.21 | 2.49 | 2.64 | -0.09 | -0.38 | 0.13 | 3.99 | 3.71 | 3.77 | 0.00 | 0.04 | -0.21 | 1.868 | 1.022 | 99.48 | 19.5 |
| 9.7 | 1.99 | 2.10 | 2.73 | 0.00 | -0.29 | 0.06 | 3.67 | 3.82 | 3.77 | 0.02 | -0.18 | -0.26 | 1.826 | 1.028 | 101.09 | 19.3 |
| 9.8 | 2.36 | 1.83 | 2.56 | -0.31 | -0.08 | 0.35 | 3.70 | 3.62 | 3.91 | 0.00 | -0.21 | -0.19 | 1.818 | 1.028 | 102.15 | 19.4 |
| 9.9 | 2.18 | 1.72 | 2.28 | -0.24 | 0.00 | 0.22 | 3.96 | 3.45 | 4.40 | -0.22 | -0.05 | -0.10 | 1.803 | 1.092 | 109.54 | 20.3 |
| 10.0 | 1.83 | 1.71 | 1.59 | 0.05 | -0.18 | 0.25 | 4.16 | 3.32 | 4.26 | -0.42 | -0.04 | -0.02 | 1.729 | 1.131 | 114.68 | 20.7 |
| 10.1 | 1.88 | 1.93 | 1.55 | 0.18 | -0.08 | 0.29 | 4.07 | 3.08 | 3.64 | -0.17 | -0.05 | 0.03 | 1.703 | 1.056 | 108.12 | 19.2 |
| 10.2 | 1.57 | 2.17 | 1.57 | 0.10 | -0.28 | 0.10 | 3.72 | 3.16 | 3.48 | -0.12 | -0.20 | 0.20 | 1.680 | 1.027 | 106.21 | 18.6 |
| 10.3 | 1.58 | 2.20 | 1.75 | 0.13 | -0.08 | 0.15 | 3.74 | 3.35 | 3.41 | -0.06 | -0.31 | -0.04 | 1.702 | 1.027 | 107.26 | 18.6 |
| 10.4 | 1.78 | 2.26 | 2.04 | 0.10 | 0.07 | 0.17 | 3.81 | 3.61 | 3.57 | 0.02 | -0.26 | 0.13 | 1.763 | 1.038 | 109.45 | 19.1 |
| 10.5 | 1.56 | 2.20 | 2.06 | 0.02 | 0.13 | 0.06 | 3.88 | 3.90 | 3.68 | 0.00 | -0.20 | 0.10 | 1.764 | 1.083 | 115.26 | 20.0 |
| 10.6 | 1.67 | 1.86 | 1.90 | -0.06 | 0.06 | 0.07 | 4.12 | 4.16 | 4.05 | 0.00 | -0.13 | 0.14 | 1.776 | 1.158 | 124.41 | 21.5 |
| 10.7 | 1.35 | 1.69 | 1.66 | 0.01 | 0.15 | -0.06 | 3.86 | 3.98 | 3.96 | -0.03 | -0.11 | 0.04 | 1.703 | 1.155 | 125.30 | 21.2 |
| 10.8 | 1.39 | 1.44 | 1.60 | 0.05 | 0.15 | 0.11 | 4.23 | 4.34 | 4.13 | -0.12 | 0.05 | -0.05 | 1.726 | 1.226 | 134.23 | 22.8 |
| 10.9 | 1.07 | 1.31 | 1.42 | 0.05 | 0.04 | 0.04 | 4.18 | 3.87 | 4.10 | 0.03 | 0.00 | 0.21 | 1.660 | 1.221 | 134.88 | 22.5 |
| 11.0 | 0.99 | 1.23 | 1.35 | 0.10 | 0.07 | -0.07 | 4.07 | 4.09 | 4.22 | -0.09 | 0.08 | -0.13 | 1.656 | 1.247 | 138.99 | 23.1 |
| 11.1 | 0.94 | 0.91 | 1.34 | 0.17 | 0.03 | 0.20 | 3.82 | 3.94 | 4.16 | -0.03 | -0.02 | -0.06 | 1.609 | 1.235 | 138.99 | 22.8 |
| 11.2 | 0.94 | 0.77 | 1.04 | 0.16 | 0.07 | 0.19 | 3.96 | 3.90 | 4.21 | 0.08 | -0.07 | 0.10 | 1.589 | 1.267 | 143.80 | 23.6 |
| 11.3 | 0.86 | 0.94 | 0.67 | 0.01 | 0.04 | -0.03 | 4.13 | 3.86 | 4.17 | 0.15 | 0.01 | 0.08 | 1.575 | 1.287 | 147.39 | 24.0 |
| 11.4 | 0.50 | 0.84 | 0.68 | 0.00 | 0.14 | 0.13 | 4.07 | 4.03 | 4.08 | 0.14 | 0.08 | 0.15 | 1.547 | 1.311 | 151.51 | 24.6 |
| 11.5 | 0.50 | 0.66 | 0.48 | -0.07 | -0.19 | 0.14 | 3.92 | 3.63 | 3.93 | 0.17 | 0.12 | 0.18 | 1.485 | 1.288 | 150.17 | 24.2 |
| 11.6 | 0.55 | 0.57 | 0.52 | -0.03 | -0.06 | -0.05 | 3.79 | 3.95 | 3.92 | -0.01 | -0.17 | 0.15 | 1.496 | 1.300 | 152.83 | 24.4 |
| 11.7 | 0.36 | 0.49 | 0.38 | -0.09 | 0.18 | 0.01 | 3.66 | 3.65 | 3.75 | 0.05 | -0.03 | 0.02 | 1.436 | 1.285 | 152.34 | 24.3 |
| 11.8 | 0.32 | 0.52 | 0.55 | -0.08 | -0.05 | 0.03 | 3.60 | 3.42 | 3.54 | -0.12 | 0.04 | 0.06 | 1.416 | 1.242 | 148.58 | 23.3 |
| 11.9 | 0.48 | 0.73 | 0.23 | -0.05 | 0.01 | 0.02 | 3.62 | 3.57 | 3.79 | 0.06 | 0.02 | 0.04 | 1.444 | 1.267 | 152.84 | 23.8 |
| 12.0 | 0.25 | 0.82 | 0.42 | -0.12 | -0.09 | -0.13 | 3.77 | 3.68 | 3.61 | -0.15 | 0.01 | 0.10 | 1.451 | 1.270 | 154.41 | 23.9 |
| 12.1 | -0.06 | 0.59 | 0.28 | -0.09 | 0.07 | -0.08 | 3.63 | 3.83 | 3.72 | -0.22 | -0.06 | 0.10 | 1.415 | 1.317 | 161.49 | 25.3 |
| 12.2 | -0.07 | 0.14 | 0.45 | 0.31 | 0.00 | 0.07 | 3.52 | 3.99 | 3.80 | -0.28 | 0.10 | -0.17 | 1.404 | 1.342 | 165.93 | 25.9 |
| 12.3 | -0.54 | -0.33 | -0.56 | 0.34 | 0.07 | -0.12 | 3.59 | 3.71 | 3.95 | 0.07 | -0.01 | 0.25 | 1.285 | 1.459 | 181.88 | 30.1 |
| 12.4 | -0.03 | 0.23 | 0.13 | 0.29 | -0.10 | -0.24 | 3.12 | 3.50 | 3.79 | 0.11 | -0.15 | -0.03 | 1.338 | 1.296 | 162.89 | 25.3 |
| 12.5 | -0.24 | -0.15 | -0.68 | 0.16 | 0.12 | -0.03 | 3.40 | 3.71 | 3.61 | -0.03 | 0.04 | 0.08 | 1.272 | 1.406 | 178.16 | 28.8 |
| 12.6 | -0.55 | -0.20 | -0.51 | 0.03 | 0.13 | 0.01 | 3.29 | 3.34 | 3.64 | 0.17 | -0.30 | -0.25 | 1.230 | 1.391 | 177.64 | 28.7 |
| 12.7 | -0.41 | -0.35 | -0.60 | -0.05 | 0.33 | -0.02 | 3.15 | 3.43 | 3.40 | 0.14 | 0.06 | -0.12 | 1.205 | 1.380 | 177.62 | 28.9 |
| 12.8 | -0.55 | -0.47 | -0.72 | 0.09 | 0.01 | 0.08 | 3.79 | 3.25 | 3.25 | 0.18 | 0.28 | 0.01 | 1.204 | 1.424 | 184.77 | 30.1 |
| 12.9 | -0.78 | -0.70 | -0.76 | -0.11 | 0.08 | 0.11 | 3.05 | 3.63 | 3.33 | 0.18 | 0.12 | -0.08 | 1.155 | 1.443 | 188.61 | 31.3 |
| 13.0 | -0.65 | -0.79 | -0.82 | -0.19 | 0.06 | 0.09 | 2.73 | 3.41 | 3.03 | -0.02 | 0.06 | 0.05 | 1.095 | 1.397 | 184.09 | 30.9 |
| 13.1 | -0.52 | -0.83 | -0.99 | -0.03 | 0.01 | 0.07 | 3.08 | 3.11 | 3.14 | -0.01 | 0.34 | 0.07 | 1.102 | 1.413 | 187.59 | 31.3 |
| 13.2 | -0.70 | -0.79 | -1.07 | -0.03 | -0.10 | 0.03 | 2.63 | 2.65 | 2.73 | 0.10 | 0.06 | 0.21 | 0.987 | 1.352 | 180.90 | 31.7 |
| 13.3 | -0.68 | -0.90 | -0.94 | 0.02 | 0.02 | 0.03 | 2.66 | 2.75 | 2.54 | -0.09 | 0.07 | 0.11 | 0.984 | 1.346 | 181.40 | 31.6 |
| 13.4 | -0.79 | -0.87 | -0.89 | 0.08 | -0.11 | -0.02 | 2.69 | 2.58 | 2.38 | 0.02 | 0.09 | 0.05 | 0.959 | 1.330 | 180.68 | 31.6 |
| 13.5 | -0.87 | -0.87 | -0.77 | -0.04 | -0.11 | 0.02 | 2.39 | 2.42 | 2.34 | 0.09 | 0.10 | 0.14 | 0.919 | 1.297 | 177.40 | 31.4 |
| 13.6 | -0.72 | -0.81 | -0.87 | -0.04 | -0.16 | -0.09 | 2.40 | 2.38 | 2.45 | -0.02 | 0.00 | 0.07 | 0.933 | 1.292 | 178.08 | 31.0 |
| 13.7 | -0.76 | -0.85 | -0.89 | 0.03 | -0.04 | 0.02 | 2.26 | 2.28 | 2.27 | 0.02 | -0.05 | 0.04 | 0.890 | 1.275 | 177.05 | 31.5 |
| 13.8 | -0.84 | -0.86 | -0.81 | 0.01 | -0.09 | 0.02 | 2.19 | 2.20 | 2.09 | 0.09 | 0.04 | 0.07 | 0.860 | 1.256 | 175.71 | 31.7 |
| 13.9 | -0.79 | -0.86 | -0.79 | -0.08 | -0.12 | -0.09 | 2.14 | 2.16 | 2.15 | 0.05 | -0.02 | 0.16 | 0.862 | 1.247 | 175.74 | 31.3 |
| 14.0 | -0.82 | -0.92 | -0.93 | -0.02 | -0.02 | -0.09 | 2.03 | 1.97 | 2.06 | -0.04 | -0.04 | 0.03 | 0.812 | 1.244 | 176.55 | 32.8 |
| 14.1 | -0.80 | -0.75 | -0.87 | 0.00 | -0.05 | -0.07 | 2.00 | 2.02 | 1.84 | 0.05 | -0.01 | -0.02 | 0.809 | 1.207 | 172.50 | 31.7 |
| 14.2 | -0.86 | -0.90 | -0.82 | -0.03 | -0.07 | -0.08 | 2.00 | 1.88 | 1.80 | 0.01 | -0.07 | -0.04 | 0.780 | 1.212 | 174.43 | 32.8 |
| 14.3 | -0.74 | -0.80 | -0.81 | 0.01 | -0.07 | -0.03 | 1.81 | 1.73 | 1.76 | -0.01 | -0.07 | 0.03 | 0.758 | 1.165 | 168.81 | 31.9 |
| 14.5 | -0.85 | -0.75 | -0.77 | 0.05 | -0.02 | -0.01 | 1.74 | 1.68 | 1.67 | -0.01 | -0.08 | -0.03 | 0.736 | 1.154 | 169.60 | 32.3 |
| 15.0 | -0.67 | -0.63 | -0.64 | -0.04 | 0.04 | 0.02 | 1.45 | 1.30 | 1.35 | 0.03 | -0.02 | -0.02 | 0.658 | 1.039 | 158.02 | 31.3 |
| 15.5 | -0.57 | -0.44 | -0.57 | -0.02 | 0.03 | -0.06 | 1.18 | 1.13 | 1.11 | 0.03 | -0.08 | -0.04 | 0.603 | 0.943 | 148.21 | 30.3 |
| 16.0 | -0.38 | -0.35 | -0.30 | -0.04 | 0.02 | -0.04 | 1.05 | 1.02 | 0.99 | -0.07 | -0.01 | -0.04 | 0.605 | 0.842 | 136.61 | 26.5 |
| 16.5 | -0.28 | -0.30 | -0.33 | -0.01 | -0.02 | -0.02 | 0.98 | 0.99 | 0.91 | -0.01 | 0.00 | -0.01 | 0.594 | 0.809 | 135.35 | 25.7 |
| 17.0 | -0.22 | -0.22 | -0.16 | 0.02 | 0.01 | 0.00 | 0.83 | 0.85 | 0.84 | -0.03 | 0.00 | 0.01 | 0.577 | 0.727 | 125.30 | 23.5 |
| 17.5 | -0.12 | -0.12 | -0.11 | -0.02 | -0.03 | 0.01 | 0.73 | 0.76 | 0.74 | -0.01 | -0.02 | 0.01 | 0.563 | 0.659 | 116.83 | 21.7 |
| 18.0 | -0.03 | -0.05 | -0.03 | 0.01 | 0.02 | 0.00 | 0.71 | 0.73 | 0.73 | 0.00 | -0.01 | 0.01 | 0.587 | 0.618 | 112.77 | 19.1 |
| 18.5 | -0.05 | -0.05 | -0.03 | 0.02 | 0.01 | -0.01 | 0.65 | 0.71 | 0.67 | 0.02 | 0.01 | 0.02 | 0.564 | 0.602 | 112.93 | 19.7 |
| 19.0 | 0.06 | 0.04 | 0.01 | 0.00 | 0.00 | -0.02 | 0.59 | 0.60 | 0.61 | 0.00 | -0.02 | -0.01 | 0.565 | 0.533 | 102.60 | 17.3 |
| 19.5 | 0.07 | 0.06 | 0.06 | 0.00 | -0.01 | -0.03 | 0.55 | 0.56 | 0.56 | 0.00 | 0.00 | -0.01 | 0.561 | 0.498 | 98.47 | 16.4 |
| 20.0 | 0.12 | 0.10 | 0.09 | -0.01 | 0.01 | 0.01 | 0.54 | 0.51 | 0.51 | 0.00 | -0.01 | -0.02 | 0.562 | 0.460 | 93.27 | 15.2 |
| 20.5 | 0.17 | 0.16 | 0.15 | 0.00 | 0.00 | 0.02 | 0.45 | 0.47 | 0.45 | 0.00 | 0.00 | -0.02 | 0.568 | 0.404 | 83.85 | 13.4 |
| 21.0 | 0.21 | 0.20 | 0.16 | -0.01 | -0.01 | 0.00 | 0.47 | 0.45 | 0.47 | 0.00 | 0.01 | 0.00 | 0.588 | 0.394 | 83.89 | 12.2 |
| 21.5 | 0.37 | 0.28 | 0.40 | -0.01 | -0.04 | 0.00 | 0.66 | 0.69 | 0.65 | -0.02 | 0.06 | 0.01 | 0.743 | 0.448 | 97.70 | 8.3 |
| 22.0 | 0.15 | 0.20 | 0.12 | 0.02 | -0.03 | -0.01 | 0.55 | 0.56 | 0.49 | -0.04 | -0.02 | 0.02 | 0.597 | 0.446 | 99.46 | 13.3 |
| 22.5 | 0.04 | 0.02 | 0.02 | 0.01 | 0.01 | 0.00 | 0.32 | 0.33 | 0.32 | 0.01 | 0.00 | 0.00 | 0.420 | 0.384 | 87.62 | 22.4 |
| 23.0 | 0.17 | 0.19 | 0.18 | 0.00 | 0.01 | 0.01 | 0.30 | 0.29 | 0.29 | 0.00 | -0.01 | 0.01 | 0.510 | 0.285 | 66.36 | 13.6 |
| 23.5 | 0.23 | 0.24 | 0.24 | 0.01 | 0.00 | 0.00 | 0.25 | 0.24 | 0.25 | 0.01 | 0.00 | 0.00 | 0.537 | 0.227 | 54.12 | 11.0 |
| 24.0 | 0.28 | 0.30 | 0.29 | 0.00 | 0.00 | 0.01 | 0.22 | 0.23 | 0.23 | 0.00 | 0.00 | 0.01 | 0.571 | 0.198 | 48.07 | 8.9 |
| 24.5 | 0.31 | 0.32 | 0.32 | 0.00 | 0.00 | 0.01 | 0.22 | 0.23 | 0.22 | 0.01 | -0.01 | 0.00 | 0.592 | 0.186 | 46.16 | 7.8 |
| 25.0 | 0.35 | 0.34 | 0.34 | -0.01 | 0.00 | 0.00 | 0.19 | 0.19 | 0.19 | 0.00 | 0.00 | 0.00 | 0.605 | 0.157 | 39.76 | 6.9 |

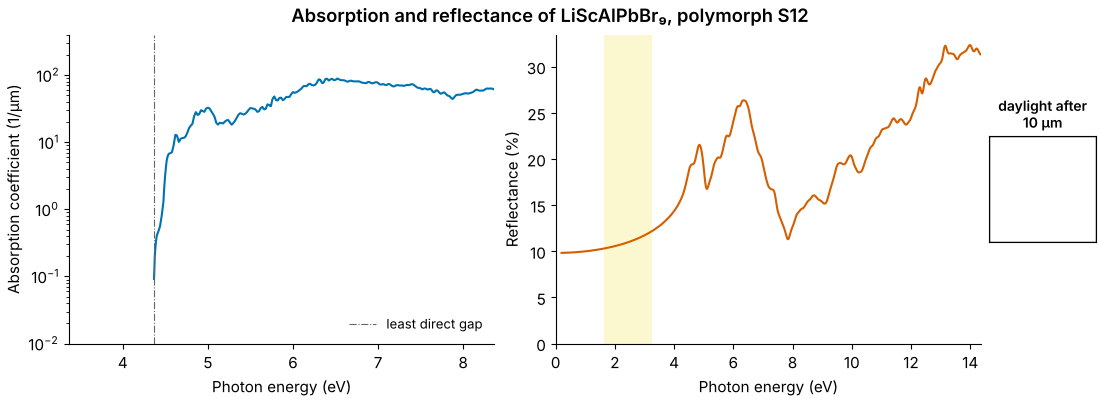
The absorption coefficient of the mean permittivity (left), and the reflectance face on as a mean over polarisations, smoothed by 0.05 eV (middle), moved up by 0.93 eV to HSE06's gap. Yellow marks the visible range. The square is the colour of daylight after 10 µm of the crystal, with no loss to reflection.

Daylight that has passed 10 µm of the crystal has the CIELAB coordinates L* 100, a* 0, b* 0, which is colourless. With no shift it has L* 100, a* 0, b* 0, which is colourless. Daylight and the eye are the CIE's standards, D65 and the observer of 1931. Excitons, which are left out, absorb below the gap, and so could colour it.

These are the most prominent peaks of the mean ε₂ between bands below 14 eV, after smoothing by 0.1 eV. The shares are those of the transitions within 0.25 eV of each, by the shells on which they start and end.

| Energy (eV) | ε₂ | Largest shares |
| --- | --- | --- |
| 4.96 | 2.57 | Br p → Sc d 82% |
| 6.32 | 5.70 | Br p → Sc d 37%, Br p → Pb p 30% and Br p → Br p 18% |
| 10.94 | 4.09 | Br p → Br d 34% and Br p → Br p 27% |

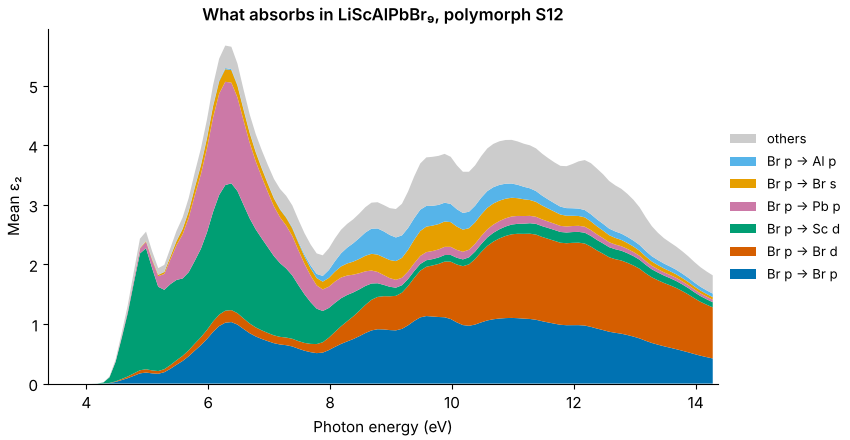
The mean ε₂, moved up by 0.93 eV to HSE06's gap, smoothed by 0.1 eV and split by the shells on which its transitions start and end. The shares are those at the coarser mesh's points, by the states' weights in the atoms' spheres.

#### Energy loss and films

A fast electron loses energy in proportion to −Im(1/ε), which peaks at a plasmon, where ε₁ passes through zero. A peak at which ε₁ stays far from zero comes from transitions between bands, and the main plasmon can lie above the range shown. Local fields, which are left out, move such peaks, and transitions above 30 eV count here only by their static part.

A free-standing film of thickness d passes the share |(1 − r²) e^(iδ) / (1 − r² e^(2iδ))|² of the light, with r = (√ε − 1)/(√ε + 1) and δ = 2π √ε d/λ. The table gives it in %, for the mean permittivity.

| Wavelength (nm) | 50 nm | 200 nm | 1000 nm |
| --- | --- | --- | --- |
| 193 | 1.2 | 0.0 | 0.0 |
| 248 | 14.7 | 0.1 | 0.0 |
| 355 | 62.1 | 63.7 | 91.2 |
| 405 | 62.2 | 99.7 | 92.8 |
| 486 | 65.8 | 68.9 | 80.5 |
| 589 | 71.4 | 71.2 | 72.8 |
| 656 | 74.7 | 85.5 | 99.4 |
| 1064 | 87.4 | 77.7 | 70.2 |
| 1550 | 93.4 | 67.1 | 67.2 |
| 2500 | 97.3 | 75.3 | 67.5 |

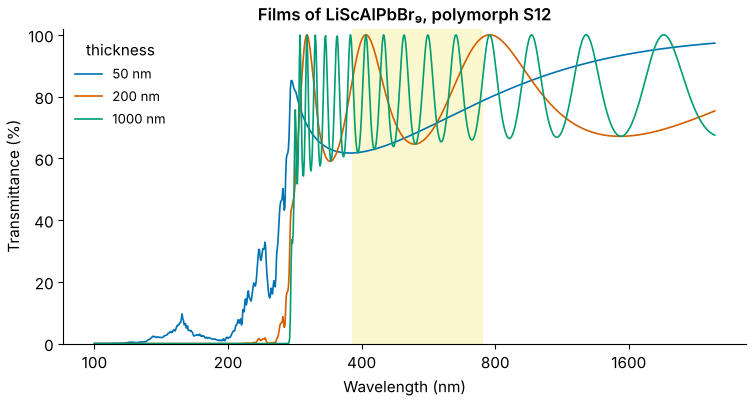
The transmittance of free-standing films of fine grains, with their interference fringes, moved up by 0.93 eV to HSE06's gap. Yellow marks the visible range.

#### Refractive index

Under the gap the principal indices are the roots of the tensor's eigenvalues, and the birefringence is the greatest less the least. The lattice's part, which lowers the index in the infrared, is left out.

| Wavelength (nm) | Least | Middle | Greatest | Mean | Birefringence |
| --- | --- | --- | --- | --- | --- |
| 355 | 2.086 | 2.102 | 2.136 | 2.108 | 0.050 |
| 405 | 2.031 | 2.045 | 2.070 | 2.048 | 0.039 |
| 486 | 1.985 | 1.997 | 2.016 | 1.999 | 0.031 |
| 589 | 1.956 | 1.966 | 1.983 | 1.969 | 0.027 |
| 656 | 1.945 | 1.955 | 1.971 | 1.957 | 0.026 |
| 1064 | 1.918 | 1.927 | 1.941 | 1.929 | 0.023 |
| 1550 | 1.910 | 1.919 | 1.932 | 1.920 | 0.022 |
| 2500 | 1.905 | 1.914 | 1.927 | 1.916 | 0.022 |
| 5000 | 1.903 | 1.912 | 1.925 | 1.913 | 0.022 |

The Abbe number is (n₅₈₉ − 1)/(n₄₈₆ − n₆₅₆) = 0.9686/0.04247 = 23. Infrared phonons and excitons, which are missing, would both lower it.

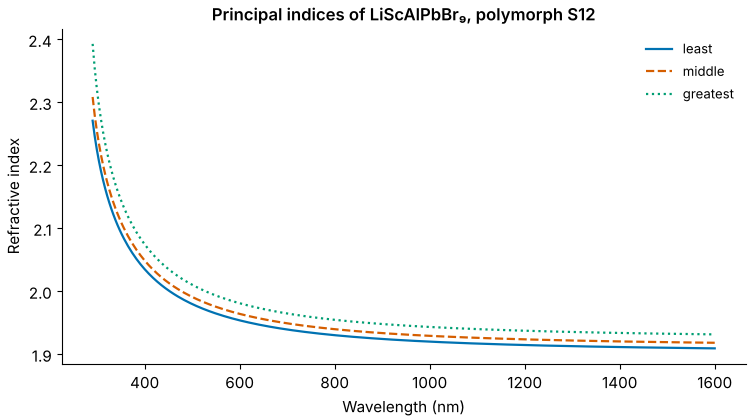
The three principal refractive indices where the crystal doesn't absorb by direct transitions, moved up by 0.93 eV to HSE06's gap. The lattice's part is left out.

Up to 3.28 eV the mean permittivity fits Sellmeier's form n² = 2.0586 + 1.6007 λ²/(λ² − 0.04122), with λ in µm, and misses by 4.0e-04 as a root mean square. From it come the group index, n − λ dn/dλ, and the dispersion of the group velocity, λ³/(2πc²) d²n/dλ². The lattice's part, which turns the dispersion negative in the infrared, is left out.

| Wavelength (nm) | Index | Group index | Dispersion (fs²/mm) |
| --- | --- | --- | --- |
| 405 | 2.049 | 2.399 | 1048 |
| 486 | 1.999 | 2.204 | 660 |
| 589 | 1.969 | 2.093 | 451 |
| 656 | 1.957 | 2.053 | 376 |
| 1064 | 1.929 | 1.961 | 192 |
| 1550 | 1.920 | 1.935 | 124 |
| 2500 | 1.916 | 1.921 | 75 |

#### Excitons

The gap is indirect, so this is the exciton between the two band edges, and not the one that light makes directly. The band structure's run gave the edges' curvatures along x, y and z, as inverse masses in units of the free electron's: 0.798, 0.136, 0.157 for holes and 0.409, -0.052, 0.073 for electrons. Their means are 0.364 and 0.143, so the reduced mass is μ = 1/(0.364 + 0.143) = 1.972. With the electronic permittivity ε = 3.66, the hydrogen model binds an exciton by 13.606 eV × μ/ε² = 2005 meV, at a radius of 0.529 Å × ε/μ = 1.0 Å. That radius is under 8 Å, the least at which the model is trusted here, so the number only says that the exciton is tightly bound.

#### Error bars

Each value was found again from the coarser mesh's spectrum, and with the gap raised by its own error bar. Its error bar is the root of the sum of the two changes' squares. That covers the sampling of the Brillouin zone alone. The last column has each value with r²SCAN+rVV10's own gap, and so shows how much it hangs on the functional. Neither covers excitons, local fields or the lattice's motion.

|  | Finer mesh | Coarser mesh | Gap raised by its error bar | ± | With no shift |
| --- | --- | --- | --- | --- | --- |
| Mean electronic permittivity after the shift | 3.659 | 3.661 | 3.658 | 0.003 | 3.999 |
| Least principal permittivity | 3.620 | 3.622 | 3.619 | 0.002 | 3.950 |
| Greatest principal permittivity | 3.703 | 3.707 | 3.702 | 0.004 | 4.056 |
| Mean index at 589 nm | 1.9686 | 1.9693 | 1.9682 | 0.0008 | 2.0897 |
| Birefringence at 589 nm without local fields | 0.0275 | 0.0284 | 0.0274 | 0.0009 | 0.0395 |
| Abbe number | 22.8 | 22.8 | 22.8 | 0.0 | 14.4 |
| Energy at which absorption first reaches 1 per µm (eV) | 4.467 | 4.450 | 4.470 | 0.017 | 3.548 |
| Absorption 0.5 eV above the least direct gap (1/µm) | 27.18 | 27.71 | 27.19 | 0.54 | 21.51 |
| Absorption 1 eV above the least direct gap (1/µm) | 26.21 | 23.94 | 26.23 | 2.27 | 21.77 |
| Reflectance at 589 nm (%) | 10.65 | 10.66 | 10.64 | 0.01 | 12.44 |

The error bar of HSE06's gaps is the 0.0031 eV between its two meshes, and covers the mesh alone.

#### Limits

The shift rests on HSE06. Another hybrid can give another gap, which the error bars don't cover.

The exciton's radius is too small for the hydrogen model, so its binding is only a rough size.

Local fields differ between the axes, so they can change the birefringence by far more than its error bar here. A self-consistent response to a field includes them, and this spectrum doesn't.



Further known sources of error: the limited number of empty bands.

## Carrier masses of LiScAlPbBr9 (S12)

The bands are VASP's, in r²SCAN, with a Hubbard U where the polymorph has one.

The values are those of state S12, which stands for the polymorph.

### The bands

The cell, in Å, is the one relaxed in r²SCAN+rVV10, with 26 atoms. Tensors below are in its Cartesian frame, directions in square brackets are the nearest short multiples of its vectors, within 8°, and k-points are fractions of its reciprocal vectors.

```
    7.7696     0.0002    -0.0046
   -0.2707     9.8409    -0.0178
   -3.1361    -0.8329    10.4807
```

The density was found in r²SCAN without spin–orbit coupling, in VASP, with plane waves to 500 eV on a 4×3×3 mesh. rVV10, which serves the forces, is left out.

VASP printed these iterations, with the energy, its change and the residuals:

```
       N       E                     dE             d eps       ncg     rms          rms(c)
DAV:   1    -0.439901840620E+03   -0.43990E+03   -0.46523E+00  6255   0.132E+01    0.307E+00
DAV:   2    -0.439656820148E+03    0.24502E+00   -0.72946E-01  7410   0.606E+00    0.177E+00
DAV:   3    -0.439661178493E+03   -0.43583E-02   -0.11104E-01  6915   0.121E+00    0.125E+00
DAV:   4    -0.439663306116E+03   -0.21276E-02   -0.34169E-02  7650   0.106E+00    0.204E-01
DAV:   5    -0.439662024540E+03    0.12816E-02   -0.13208E-02  6900   0.656E-01    0.124E-01
DAV:   6    -0.439661886882E+03    0.13766E-03   -0.11913E-03  7020   0.131E-01    0.105E-01
DAV:   7    -0.439661763702E+03    0.12318E-03   -0.56763E-04  7125   0.136E-01    0.298E-02
DAV:   8    -0.439661775800E+03   -0.12098E-04   -0.15118E-04  4065   0.441E-02    0.209E-02
DAV:   9    -0.439661763202E+03    0.12598E-04   -0.27952E-05  3105   0.610E-02    0.645E-03
DAV:  10    -0.439661764128E+03   -0.92586E-06   -0.22798E-05  3405   0.376E-02
   1 F= -.43966176E+03 E0= -.43966176E+03  d E =-.426859E-97
```

Transport needs the bands' slopes within a few kT of each edge, which a uniform mesh smooths over where a valley is narrow. So the levels were found on a 6×4×4 mesh, and its spacing was then halved, up to three times, wherever a band bends sharply near an edge. That gave 106 distinct k-points, 52 of them on the uniform mesh. 22 valence and 9 conduction bands come within 1.2 eV of the edges, and BoltzTraP2 fitted each by a Fourier series that reaches 82 Å in real space. The density, the levels and the fit took 799 s on 60 CPUs (Intel Xeon).

These are the levels in eV that VASP returned at those k-points, beginning with the nearest to either edge. V1 is the highest valence level and C1 the lowest conduction level.

| k | V3 | V2 | V1 | C1 | C2 | C3 |
| --- | --- | --- | --- | --- | --- | --- |
| (0, 0.5, 0) | −0.6282 | −0.5876 | −0.3857 | 3.0592 | 3.1416 | 3.1707 |
| (0, 0.125, 0.5) | −0.6321 | −0.5348 | −0.4133 | 3.0413 | 3.1325 | 3.1707 |
| (0, 0.125, 0.375) | −0.6332 | −0.5517 | −0.4124 | 3.0420 | 3.1316 | 3.1682 |
| (0, 0, 0.5) | −0.6228 | −0.5498 | −0.4159 | 3.0422 | 3.1295 | 3.1684 |
| (0, 0.25, 0.375) | −0.6319 | −0.5517 | −0.4068 | 3.0432 | 3.1371 | 3.1735 |
| (0, 0.25, 0.5) | −0.6348 | −0.5281 | −0.4076 | 3.0437 | 3.1374 | 3.1761 |
| (0, 0.125, −0.375) | −0.6276 | −0.5322 | −0.4118 | 3.0438 | 3.1310 | 3.1701 |
| (0, 0, 0.375) | −0.6224 | −0.5569 | −0.4146 | 3.0439 | 3.1283 | 3.1667 |
| (0, 0.5, 0.125) | −0.6269 | −0.5888 | −0.3887 | 3.0590 | 3.1416 | 3.1724 |
| (0, 0.375, 0) | −0.6174 | −0.5878 | −0.3888 | 3.0564 | 3.1363 | 3.1714 |
| (0, 0.25, 0.25) | −0.6275 | −0.5835 | −0.4032 | 3.0453 | 3.1345 | 3.1698 |
| (0, 0.125, 0.25) | −0.6346 | −0.5760 | −0.4089 | 3.0455 | 3.1285 | 3.1639 |
| (0.083, 0.125, 0.375) | −0.6217 | −0.5620 | −0.4331 | 3.0466 | 3.1297 | 3.1708 |
| (0, 0.375, 0.125) | −0.6285 | −0.6076 | −0.3915 | 3.0539 | 3.1380 | 3.1719 |
| (0, 0.375, −0.125) | −0.6199 | −0.5659 | −0.3918 | 3.0577 | 3.1360 | 3.1735 |
| (0, 0, 0.25) | −0.6247 | −0.5744 | −0.4109 | 3.0481 | 3.1251 | 3.1624 |
| (0, 0.125, −0.25) | −0.6258 | −0.5433 | −0.4083 | 3.0484 | 3.1275 | 3.1665 |
| (0.083, 0.25, 0.25) | −0.6167 | −0.5916 | −0.4257 | 3.0485 | 3.1321 | 3.1727 |
| (0.083, 0, 0.5) | −0.6255 | −0.5530 | −0.4313 | 3.0492 | 3.1312 | 3.1691 |
| (0.083, −0.125, 0.5) | −0.6505 | −0.5373 | −0.4241 | 3.0492 | 3.1362 | 3.1709 |
| (0, 0.25, 0.125) | −0.6304 | −0.5980 | −0.3982 | 3.0494 | 3.1309 | 3.1670 |
| (0.083, 0.125, 0.25) | −0.6183 | −0.5886 | −0.4316 | 3.0495 | 3.1260 | 3.1675 |
| (0, 0.5, 0.25) | −0.6446 | −0.5745 | −0.3946 | 3.0585 | 3.1418 | 3.1763 |
| (0.083, 0, 0.375) | −0.6252 | −0.5639 | −0.4319 | 3.0500 | 3.1289 | 3.1689 |
| (0.083, 0.125, −0.375) | −0.6246 | −0.5361 | −0.4282 | 3.0500 | 3.1322 | 3.1689 |
| (0, 0.125, 0.125) | −0.6298 | −0.5961 | −0.4041 | 3.0504 | 3.1246 | 3.1602 |
| (0.083, −0.125, −0.375) | −0.6490 | −0.5482 | −0.4222 | 3.0507 | 3.1360 | 3.1672 |
| (0, 0.25, −0.25) | −0.6276 | −0.5306 | −0.4027 | 3.0508 | 3.1319 | 3.1734 |
| (0, 0.25, 0) | −0.6161 | −0.5829 | −0.3958 | 3.0530 | 3.1285 | 3.1669 |
| (0.083, 0, −0.375) | −0.6182 | −0.5546 | −0.4282 | 3.0515 | 3.1311 | 3.1659 |
| (0, 0.375, 0.25) | −0.6314 | −0.5938 | −0.3971 | 3.0518 | 3.1399 | 3.1748 |
| (0.083, −0.25, −0.375) | −0.6507 | −0.5543 | −0.4143 | 3.0520 | 3.1407 | 3.1725 |
| (0.083, 0.25, 0.125) | −0.6321 | −0.6008 | −0.4209 | 3.0524 | 3.1293 | 3.1690 |
| (0, 0.125, −0.125) | −0.6304 | −0.5643 | −0.4040 | 3.0528 | 3.1239 | 3.1620 |
| (0, 0, 0.125) | −0.6309 | −0.5943 | −0.4063 | 3.0530 | 3.1215 | 3.1579 |
| (0.083, 0.5, −0.125) | −0.6214 | −0.5918 | −0.3978 | 3.0659 | 3.1423 | 3.1683 |
| (0, 0.25, −0.125) | −0.6237 | −0.5530 | −0.3983 | 3.0536 | 3.1289 | 3.1696 |
| (0, 0.125, 0) | −0.6218 | −0.5917 | −0.4019 | 3.0537 | 3.1225 | 3.1593 |
| (0.083, 0, 0.25) | −0.6232 | −0.5801 | −0.4300 | 3.0539 | 3.1252 | 3.1654 |
| (0.083, 0.125, 0.125) | −0.6341 | −0.5938 | −0.4273 | 3.0543 | 3.1228 | 3.1633 |
| (0.083, −0.25, −0.25) | −0.6421 | −0.5768 | −0.4105 | 3.0544 | 3.1377 | 3.1687 |
| (0.083, −0.125, −0.25) | −0.6326 | −0.5663 | −0.4181 | 3.0546 | 3.1329 | 3.1628 |
| (0, 0, 0) | −0.6301 | −0.6072 | −0.4041 | 3.0553 | 3.1198 | 3.1560 |
| (0.083, −0.125, 0.25) | −0.6227 | −0.5488 | −0.4223 | 3.0553 | 3.1299 | 3.1687 |
| (0, 0.5, 0.5) | −0.6627 | −0.5514 | −0.4001 | 3.0574 | 3.1424 | 3.1813 |
| (0.083, 0.5, 0) | −0.6262 | −0.5864 | −0.4004 | 3.0658 | 3.1424 | 3.1672 |
| (0.083, −0.375, −0.125) | −0.6161 | −0.6091 | −0.4006 | 3.0619 | 3.1389 | 3.1695 |
| (0.083, 0, −0.25) | −0.6114 | −0.5664 | −0.4234 | 3.0559 | 3.1283 | 3.1612 |
| (0.083, 0.25, 0) | −0.6062 | −0.5864 | −0.4147 | 3.0566 | 3.1286 | 3.1667 |
| (0.083, 0.375, −0.125) | −0.6084 | −0.5755 | −0.4023 | 3.0632 | 3.1376 | 3.1695 |
| (0.083, −0.375, 0) | −0.6216 | −0.5850 | −0.4029 | 3.0640 | 3.1373 | 3.1695 |
| (0.083, 0.125, 0) | −0.6097 | −0.5861 | −0.4221 | 3.0582 | 3.1223 | 3.1606 |
| (0.083, 0.125, −0.125) | −0.6085 | −0.5625 | −0.4201 | 3.0582 | 3.1253 | 3.1612 |
| (0.083, 0.25, −0.125) | −0.6047 | −0.5604 | −0.4123 | 3.0582 | 3.1305 | 3.1673 |
| (0.083, −0.25, −0.125) | −0.6195 | −0.5911 | −0.4077 | 3.0582 | 3.1335 | 3.1662 |
| (0.083, 0.375, 0.125) | −0.6260 | −0.6074 | −0.4121 | 3.0583 | 3.1376 | 3.1718 |
| (0.083, 0, 0.125) | −0.6232 | −0.5911 | −0.4262 | 3.0590 | 3.1218 | 3.1604 |
| (0.083, −0.375, −0.25) | −0.6329 | −0.5968 | −0.4039 | 3.0600 | 3.1412 | 3.1726 |
| (0.083, −0.125, −0.125) | −0.6137 | −0.5856 | −0.4152 | 3.0594 | 3.1283 | 3.1597 |
| (0.083, 0.375, 0) | −0.6115 | −0.5899 | −0.4050 | 3.0613 | 3.1372 | 3.1688 |
| (0.083, 0, −0.125) | −0.6087 | −0.5831 | −0.4203 | 3.0605 | 3.1241 | 3.1576 |
| (0.167, 0.25, 0.25) | −0.6168 | −0.5953 | −0.4702 | 3.0611 | 3.1308 | 3.1784 |
| (0.083, −0.25, 0) | −0.6157 | −0.5799 | −0.4093 | 3.0613 | 3.1307 | 3.1669 |
| (0.083, 0, 0) | −0.6058 | −0.6007 | −0.4218 | 3.0621 | 3.1211 | 3.1571 |
| (0.083, −0.125, 0) | −0.6147 | −0.5866 | −0.4163 | 3.0621 | 3.1253 | 3.1600 |
| (0.167, 0.25, 0.5) | −0.6392 | −0.5419 | −0.4639 | 3.0626 | 3.1384 | 3.1779 |
| (0.167, 0, 0.5) | −0.6286 | −0.5620 | −0.4720 | 3.0668 | 3.1359 | 3.1720 |
| (0.167, −0.25, 0.5) | −0.6645 | −0.5514 | −0.4455 | 3.0692 | 3.1459 | 3.1776 |
| (0.167, 0.25, 0) | −0.6063 | −0.5844 | −0.4586 | 3.0694 | 3.1288 | 3.1696 |
| (0.167, 0, 0.25) | −0.6257 | −0.5857 | −0.4731 | 3.0699 | 3.1293 | 3.1712 |
| (0.167, 0.25, −0.25) | −0.6112 | −0.5544 | −0.4486 | 3.0707 | 3.1376 | 3.1687 |
| (0.167, −0.25, −0.25) | −0.6273 | −0.5702 | −0.4435 | 3.0711 | 3.1427 | 3.1702 |
| (0.167, 0, −0.25) | −0.5995 | −0.5559 | −0.4629 | 3.0737 | 3.1340 | 3.1632 |
| (0.167, −0.25, 0.25) | −0.6206 | −0.5515 | −0.4462 | 3.0737 | 3.1411 | 3.1765 |
| (0.167, −0.25, 0) | −0.5940 | −0.5723 | −0.4472 | 3.0767 | 3.1370 | 3.1682 |
| (0.167, 0, 0) | −0.6085 | −0.5675 | −0.4675 | 3.0784 | 3.1253 | 3.1623 |
| (0.167, 0.5, 0.5) | −0.6445 | −0.5676 | −0.4439 | 3.0790 | 3.1446 | 3.1786 |
| (0.167, 0.5, 0.25) | −0.6281 | −0.5739 | −0.4497 | 3.0799 | 3.1415 | 3.1748 |
| (0.167, 0.5, −0.25) | −0.6294 | −0.5887 | −0.4310 | 3.0810 | 3.1459 | 3.1659 |
| (0.167, 0.5, 0) | −0.6091 | −0.5848 | −0.4381 | 3.0818 | 3.1420 | 3.1621 |
| (0.333, 0.25, 0.25) | −0.6381 | −0.5710 | −0.5342 | 3.0903 | 3.1351 | 3.1970 |
| (0.333, 0.25, 0.5) | −0.6274 | −0.5687 | −0.5344 | 3.0954 | 3.1411 | 3.1936 |
| (0.333, 0.25, 0) | −0.6473 | −0.5816 | −0.5082 | 3.0955 | 3.1307 | 3.1926 |
| (0.333, −0.25, −0.25) | −0.6149 | −0.5445 | −0.5226 | 3.0969 | 3.1538 | 3.1863 |
| (0.333, −0.25, 0) | −0.6348 | −0.5488 | −0.5002 | 3.1008 | 3.1482 | 3.1877 |
| (0.333, −0.25, 0.5) | −0.6322 | −0.5786 | −0.5126 | 3.1024 | 3.1499 | 3.1945 |
| (0.333, 0.25, −0.25) | −0.6197 | −0.5821 | −0.5161 | 3.1025 | 3.1337 | 3.1907 |
| (0.5, 0.25, 0.25) | −0.6507 | −0.5685 | −0.5115 | 3.1039 | 3.1465 | 3.2033 |
| (0.333, 0, 0.25) | −0.6662 | −0.5860 | −0.5464 | 3.1041 | 3.1450 | 3.1941 |
| (0.333, −0.25, 0.25) | −0.6336 | −0.5790 | −0.5064 | 3.1042 | 3.1477 | 3.1943 |
| (0.333, 0, 0.5) | −0.6337 | −0.5805 | −0.5576 | 3.1050 | 3.1484 | 3.1899 |
| (0.333, 0.5, 0.5) | −0.6119 | −0.5667 | −0.5088 | 3.1050 | 3.1463 | 3.1842 |
| (0.333, 0.5, −0.25) | −0.6273 | −0.5603 | −0.5088 | 3.1068 | 3.1400 | 3.1760 |
| (0.5, 0.25, 0) | −0.6760 | −0.5825 | −0.4860 | 3.1073 | 3.1407 | 3.2050 |
| (0.333, 0, −0.25) | −0.6194 | −0.5620 | −0.5238 | 3.1075 | 3.1464 | 3.1863 |
| (0.333, 0.5, 0.25) | −0.6365 | −0.5687 | −0.5047 | 3.1084 | 3.1334 | 3.1848 |
| (0.333, 0, 0) | −0.6611 | −0.5696 | −0.5079 | 3.1095 | 3.1393 | 3.1908 |
| (0.5, 0.5, 0) | −0.6319 | −0.5822 | −0.4951 | 3.1099 | 3.1273 | 3.1886 |
| (0.333, 0.5, 0) | −0.5974 | −0.5796 | −0.5031 | 3.1111 | 3.1249 | 3.1777 |
| (0.5, 0.25, 0.5) | −0.6285 | −0.5620 | −0.5474 | 3.1113 | 3.1457 | 3.2049 |
| (0.5, 0.5, 0.25) | −0.6378 | −0.5729 | −0.5038 | 3.1125 | 3.1344 | 3.1897 |
| (0.5, 0.5, 0.5) | −0.6128 | −0.5604 | −0.5115 | 3.1134 | 3.1419 | 3.1917 |
| (0.5, 0.25, −0.25) | −0.6563 | −0.5821 | −0.5248 | 3.1154 | 3.1382 | 3.2071 |
| (0.5, 0, 0.25) | −0.6589 | −0.6072 | −0.5185 | 3.1178 | 3.1531 | 3.2066 |
| (0.5, 0, 0.5) | −0.6217 | −0.6170 | −0.5521 | 3.1199 | 3.1535 | 3.2037 |
| (0.5, 0, 0) | −0.7117 | −0.6138 | −0.4824 | 3.1207 | 3.1470 | 3.2101 |

BoltzTraP2 returned −0.3857 eV for the valence band's top and 3.0410 eV for the conduction band's bottom. Their difference is a gap of 3.427 eV, against 3.419 eV in the run that relaxed the cell, which had rVV10 and other settings. A semilocal gap is too narrow, and a hybrid functional widens it by mixing in exact exchange. In separate runs in our DFT code, the dielectric-dependent hybrid of r²SCAN made this state's gap 2.183 eV wider than r²SCAN did, so for transport the two sides were moved that much further apart. That matters only for carriers that heat excites across it, and leaves the masses as they are.

A series can swing between its points, so 36 further k-points beside the edges were calculated and kept out of the fit:

| k | V1 calculated | V1 fitted | C1 calculated | C1 fitted |
| --- | --- | --- | --- | --- |
| (−0.007, 0.007, 0.232) | −0.4100 | −0.4100 | 3.0489 | 3.0489 |
| (0.019, −0.039, 0.237) | −0.4114 | −0.4114 | 3.0491 | 3.0491 |
| (−0.047, −0.024, 0.298) | −0.4161 | −0.4162 | 3.0491 | 3.0491 |
| (0.038, −0.102, 0.338) | −0.4144 | −0.4143 | 3.0465 | 3.0465 |
| (−0.007, 0.007, 0.482) | −0.4159 | −0.4159 | 3.0423 | 3.0423 |
| (0.019, −0.039, 0.487) | −0.4161 | −0.4161 | 3.0426 | 3.0425 |
| (−0.047, −0.024, −0.452) | −0.4216 | −0.4215 | 3.0443 | 3.0443 |
| (0.038, −0.102, −0.412) | −0.4149 | −0.4149 | 3.0439 | 3.0439 |
| (−0.007, 0.257, −0.018) | −0.3955 | −0.3955 | 3.0537 | 3.0537 |
| (0.019, 0.211, −0.013) | −0.3995 | −0.3995 | 3.0528 | 3.0527 |
| (−0.047, 0.226, 0.048) | −0.4004 | −0.4004 | 3.0553 | 3.0553 |
| (0.038, 0.148, 0.088) | −0.4084 | −0.4084 | 3.0513 | 3.0513 |
| (−0.007, 0.257, 0.232) | −0.4015 | −0.4016 | 3.0463 | 3.0463 |
| (0.019, 0.211, 0.237) | −0.4073 | −0.4073 | 3.0447 | 3.0447 |
| (−0.047, 0.226, 0.298) | −0.4068 | −0.4069 | 3.0473 | 3.0473 |
| (0.038, 0.148, 0.338) | −0.4169 | −0.4169 | 3.0427 | 3.0428 |
| (−0.007, 0.257, 0.482) | −0.4070 | −0.4070 | 3.0440 | 3.0440 |
| (0.019, 0.211, 0.487) | −0.4114 | −0.4114 | 3.0420 | 3.0419 |
| (−0.047, 0.226, −0.452) | −0.4104 | −0.4104 | 3.0465 | 3.0466 |
| (0.038, 0.148, −0.412) | −0.4159 | −0.4160 | 3.0439 | 3.0439 |
| (−0.007, 0.257, −0.268) | −0.4031 | −0.4030 | 3.0506 | 3.0507 |
| (0.019, 0.211, −0.263) | −0.4059 | −0.4059 | 3.0491 | 3.0492 |
| (−0.047, 0.226, −0.202) | −0.4069 | −0.4067 | 3.0541 | 3.0541 |
| (0.038, 0.148, −0.162) | −0.4075 | −0.4076 | 3.0526 | 3.0526 |
| (−0.007, −0.493, −0.018) | −0.3860 | −0.3860 | 3.0592 | 3.0592 |
| (0.019, 0.461, −0.013) | −0.3868 | −0.3867 | 3.0592 | 3.0592 |
| (−0.047, 0.476, 0.048) | −0.3897 | −0.3898 | 3.0613 | 3.0613 |
| (0.038, 0.398, 0.088) | −0.3946 | −0.3944 | 3.0564 | 3.0564 |
| (−0.007, −0.493, 0.232) | −0.3934 | −0.3933 | 3.0588 | 3.0589 |
| (0.019, 0.461, 0.237) | −0.3964 | −0.3966 | 3.0573 | 3.0573 |
| (−0.047, 0.476, 0.298) | −0.3977 | −0.3973 | 3.0601 | 3.0601 |
| (0.038, 0.398, 0.338) | −0.4047 | −0.4055 | 3.0534 | 3.0535 |
| (−0.007, −0.493, 0.482) | −0.4001 | −0.4001 | 3.0575 | 3.0575 |
| (0.019, 0.461, 0.487) | −0.4012 | −0.4014 | 3.0570 | 3.0570 |
| (−0.047, 0.476, −0.452) | −0.4044 | −0.4046 | 3.0596 | 3.0595 |
| (0.038, 0.398, −0.412) | −0.4034 | −0.4033 | 3.0560 | 3.0561 |

Over all the bands, weighted by how near each level is to its edge, the root mean square miss is 0.7 meV. The series doesn't overshoot the calculated edges.

### Valleys and band edges

A valley is a minimum of a band's distance from the gap. Minima with a barrier of under 15 meV between them count as one valley, which is placed at a point of symmetry if it holds one, and its depth is that of its lowest point. These lie within 0.3 eV of their edge. Copies are those that symmetry makes, less any that are joined in that way, and more copies or bands hold more carriers at the same energy.

| Carriers | k | Depth (eV) | Copies | Bands |
| --- | --- | --- | --- | --- |
| holes | (0, 0.5, 0) | 0.000 | 1 | 1 |
| holes | (0.5, 0, 0) | 0.097 | 1 | 1 |
| holes | (0, −0.222, 0.389) | 0.135 | 2 | 1 |
| holes | (−0.188, 0.25, 0.028) | 0.206 | 2 | 1 |
| electrons | (0, 0, 0.5) | 0.000 | 1 | 1 |
| electrons | (0, 0, 0) | 0.079 | 1 | 1 |
| electrons | (0, 0, 0) | 0.115 | 1 | 1 |
| electrons | (0, 0.5, 0) | 0.280 | 1 | 1 |

The highest valence band is 0.17 eV wide among the calculated points, and the lowest conduction band 0.08 eV.

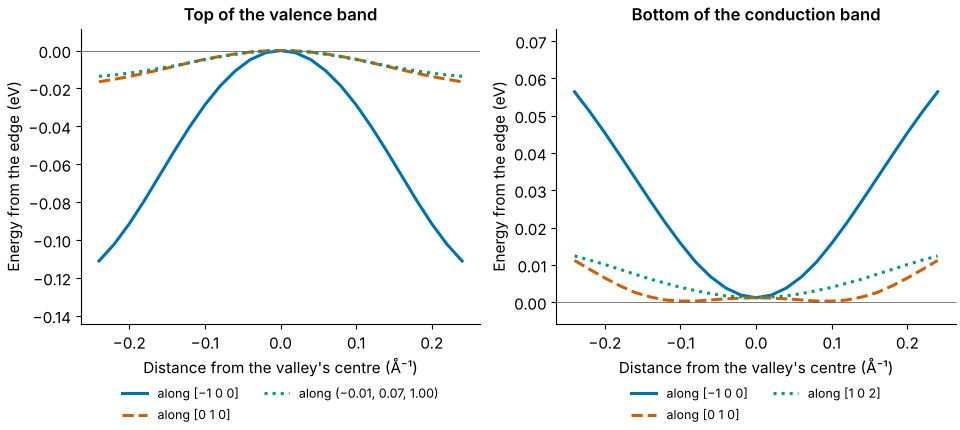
The interpolated bands of LiScAlPbBr9 (S12) near each edge, in r²SCAN, along the three principal axes of that side's conductivity. Thick lines are the band at the edge, and thin ones any of the next three that come into view. The two panels have their own scales.

The band at the holes' edge, in eV from that edge, through k = (0, 0.5, 0):

| Distance (Å⁻¹) | Along [−1 0 0] | Along [0 1 0] | Along (−0.01, 0.07, 1.00) |
| --- | --- | --- | --- |
| −0.24 | −0.1111 | −0.0165 | −0.0136 |
| −0.22 | −0.1023 | −0.0152 | −0.0129 |
| −0.20 | −0.0915 | −0.0137 | −0.0119 |
| −0.18 | −0.0792 | −0.0120 | −0.0108 |
| −0.16 | −0.0660 | −0.0102 | −0.0094 |
| −0.14 | −0.0528 | −0.0083 | −0.0080 |
| −0.12 | −0.0402 | −0.0064 | −0.0064 |
| −0.10 | −0.0287 | −0.0046 | −0.0048 |
| −0.08 | −0.0188 | −0.0031 | −0.0033 |
| −0.06 | −0.0108 | −0.0018 | −0.0020 |
| −0.04 | −0.0048 | −0.0008 | −0.0009 |
| −0.02 | −0.0012 | −0.0002 | −0.0002 |
| 0.00 | 0.0000 | 0.0000 | 0.0000 |
| 0.02 | −0.0012 | −0.0002 | −0.0002 |
| 0.04 | −0.0048 | −0.0008 | −0.0009 |
| 0.06 | −0.0108 | −0.0018 | −0.0020 |
| 0.08 | −0.0188 | −0.0031 | −0.0033 |
| 0.10 | −0.0287 | −0.0046 | −0.0048 |
| 0.12 | −0.0402 | −0.0064 | −0.0064 |
| 0.14 | −0.0528 | −0.0083 | −0.0080 |
| 0.16 | −0.0660 | −0.0102 | −0.0094 |
| 0.18 | −0.0792 | −0.0120 | −0.0108 |
| 0.20 | −0.0915 | −0.0137 | −0.0119 |
| 0.22 | −0.1023 | −0.0152 | −0.0129 |
| 0.24 | −0.1111 | −0.0165 | −0.0136 |

Its rise is its mean move away from the gap at ±0.04 Å⁻¹, and a parabola has m/mₑ = 3.81 eV Å² × k² over that rise. These masses are the fitted series' at this one point, and the next section's average over all the warm carriers.

| Along | Rise (meV) | Mass (mₑ) |
| --- | --- | --- |
| [−1 0 0] | 4.80 | 1.3 |
| [0 1 0] | 0.80 | 7.6 |
| (−0.01, 0.07, 1.00) | 0.90 | 6.8 |

The band at the electrons' edge, in eV from that edge, through k = (0, 0, 0.5):

| Distance (Å⁻¹) | Along [−1 0 0] | Along [0 1 0] | Along [1 0 2] |
| --- | --- | --- | --- |
| −0.24 | 0.0564 | 0.0112 | 0.0124 |
| −0.22 | 0.0511 | 0.0088 | 0.0113 |
| −0.20 | 0.0454 | 0.0065 | 0.0101 |
| −0.18 | 0.0394 | 0.0044 | 0.0088 |
| −0.16 | 0.0333 | 0.0026 | 0.0075 |
| −0.14 | 0.0272 | 0.0014 | 0.0062 |
| −0.12 | 0.0213 | 0.0006 | 0.0051 |
| −0.10 | 0.0158 | 0.0003 | 0.0040 |
| −0.08 | 0.0108 | 0.0003 | 0.0031 |
| −0.06 | 0.0068 | 0.0006 | 0.0023 |
| −0.04 | 0.0038 | 0.0009 | 0.0017 |
| −0.02 | 0.0019 | 0.0011 | 0.0014 |
| 0.00 | 0.0012 | 0.0012 | 0.0012 |
| 0.02 | 0.0019 | 0.0011 | 0.0014 |
| 0.04 | 0.0038 | 0.0009 | 0.0017 |
| 0.06 | 0.0068 | 0.0006 | 0.0023 |
| 0.08 | 0.0108 | 0.0003 | 0.0031 |
| 0.10 | 0.0158 | 0.0003 | 0.0040 |
| 0.12 | 0.0213 | 0.0006 | 0.0051 |
| 0.14 | 0.0272 | 0.0014 | 0.0062 |
| 0.16 | 0.0333 | 0.0026 | 0.0075 |
| 0.18 | 0.0394 | 0.0044 | 0.0088 |
| 0.20 | 0.0454 | 0.0065 | 0.0101 |
| 0.22 | 0.0511 | 0.0088 | 0.0113 |
| 0.24 | 0.0564 | 0.0112 | 0.0124 |

Its rises and masses are found in the same way. A rise that is smaller than the fit's miss gives only a rough mass.

| Along | Rise (meV) | Mass (mₑ) |
| --- | --- | --- |
| [−1 0 0] | 2.60 | 2.3 |
| [0 1 0] | −0.30 | bends towards the gap |
| [1 0 2] | 0.50 | 12 |

### Effective masses

The mass that counts for conduction averages over every valley and band that the carriers occupy. With one time τ between collisions, σ = ne²τ/m, so the calculated σ/τ and n give the tensor 1/m without any knowledge of τ.

For holes at 300 K, BoltzTraP2 returned these densities and conductivities, with σ/τ in 10¹⁶ S/(m s):

| Fermi level into the band (eV) | Holes per cm³ | xx | xy | xz | yy | yz | zz |
| --- | --- | --- | --- | --- | --- | --- | --- |
| −0.260 | 1.28×10¹⁶ | 0.0230 | −0.0003 | 0.0002 | 0.0011 | 0.0000 | 0.0006 |
| −0.240 | 2.78×10¹⁶ | 0.0498 | −0.0007 | 0.0005 | 0.0024 | −0.0001 | 0.0014 |
| −0.220 | 6.02×10¹⁶ | 0.1079 | −0.0014 | 0.0010 | 0.0051 | −0.0002 | 0.0030 |
| −0.200 | 1.30×10¹⁷ | 0.2338 | −0.0031 | 0.0023 | 0.0111 | −0.0004 | 0.0064 |
| −0.180 | 2.83×10¹⁷ | 0.5067 | −0.0067 | 0.0049 | 0.0240 | −0.0008 | 0.0139 |
| −0.160 | 6.13×10¹⁷ | 1.0977 | −0.0145 | 0.0107 | 0.0521 | −0.0017 | 0.0301 |
| −0.140 | 1.33×10¹⁸ | 2.3766 | −0.0314 | 0.0230 | 0.1128 | −0.0037 | 0.0651 |
| −0.120 | 2.87×10¹⁸ | 5.1389 | −0.0678 | 0.0496 | 0.2437 | −0.0080 | 0.1406 |
| −0.100 | 6.19×10¹⁸ | 11.0800 | −0.1454 | 0.1060 | 0.5248 | −0.0171 | 0.3026 |
| −0.080 | 1.33×10¹⁹ | 23.7442 | −0.3084 | 0.2231 | 1.1215 | −0.0361 | 0.6462 |
| −0.060 | 2.82×10¹⁹ | 50.2360 | −0.6378 | 0.4542 | 2.3592 | −0.0746 | 1.3573 |
| −0.040 | 5.87×10¹⁹ | 103.5670 | −1.2540 | 0.8628 | 4.8109 | −0.1463 | 2.7615 |

Between those rows, the 1.0×10¹⁷ holes per cm³ of a net doping of 10¹⁷ have this σ/τ, in the same unit:

```
    0.179204    -0.002374     0.001743
   -0.002374     0.008504    -0.000279
    0.001743    -0.000279     0.004905
```

Dividing by ne²/mₑ = 0.2818, also in that unit, gives 1/m in 1/mₑ:

```
    0.63594    -0.00843     0.00619
   -0.00843     0.03018    -0.00099
    0.00619    -0.00099     0.01741
```

Its principal masses are 1.6 along [1 0 0], over 30 along [0 1 0] and over 30 along (−0.01, 0.07, 1.00). The conductivity mass of grains side by side is their harmonic mean, 4.39 mₑ. The Fermi level lies 0.207 eV from the edge, inside the gap, where one parabolic band of free electrons would hold 8.40×10¹⁵ per cm³. The density-of-states mass is therefore (1.00×10¹⁷/8.40×10¹⁵)^(2/3) = 5.21 mₑ.

With four different tenths of the k-points left out of the fit, though never the two at the edges, the conductivity mass is 4.387, 4.444, 4.408 and 4.427. Its largest change, 0.055 mₑ, is taken as the error from the sampling.

For electrons at 300 K, BoltzTraP2 returned these densities and conductivities, with σ/τ in 10¹⁶ S/(m s):

| Fermi level into the band (eV) | Electrons per cm³ | xx | xy | xz | yy | yz | zz |
| --- | --- | --- | --- | --- | --- | --- | --- |
| −0.280 | 1.41×10¹⁶ | 0.0059 | −0.0002 | 0.0000 | 0.0007 | 0.0000 | 0.0003 |
| −0.260 | 3.05×10¹⁶ | 0.0129 | −0.0004 | −0.0001 | 0.0015 | 0.0001 | 0.0006 |
| −0.240 | 6.62×10¹⁶ | 0.0279 | −0.0008 | −0.0001 | 0.0033 | 0.0002 | 0.0013 |
| −0.220 | 1.44×10¹⁷ | 0.0606 | −0.0018 | −0.0003 | 0.0072 | 0.0004 | 0.0028 |
| −0.200 | 3.11×10¹⁷ | 0.1312 | −0.0040 | −0.0006 | 0.0156 | 0.0009 | 0.0061 |
| −0.180 | 6.74×10¹⁷ | 0.2843 | −0.0086 | −0.0013 | 0.0337 | 0.0020 | 0.0133 |
| −0.160 | 1.46×10¹⁸ | 0.6159 | −0.0186 | −0.0028 | 0.0731 | 0.0042 | 0.0287 |
| −0.140 | 3.16×10¹⁸ | 1.3327 | −0.0403 | −0.0061 | 0.1581 | 0.0091 | 0.0621 |
| −0.120 | 6.84×10¹⁸ | 2.8779 | −0.0869 | −0.0131 | 0.3415 | 0.0197 | 0.1340 |
| −0.100 | 1.48×10¹⁹ | 6.1879 | −0.1868 | −0.0282 | 0.7342 | 0.0420 | 0.2876 |
| −0.080 | 3.17×10¹⁹ | 13.1822 | −0.3977 | −0.0601 | 1.5642 | 0.0882 | 0.6104 |
| −0.060 | 6.73×10¹⁹ | 27.5438 | −0.8302 | −0.1261 | 3.2694 | 0.1783 | 1.2662 |

Between those rows, the 1.0×10¹⁷ electrons per cm³ of a net doping of 10¹⁷ have this σ/τ, in the same unit:

```
    0.042190    -0.001275    -0.000192
   -0.001275     0.005006     0.000290
   -0.000192     0.000290     0.001967
```

Dividing by ne²/mₑ = 0.2818, also in that unit, gives 1/m in 1/mₑ:

```
    0.14972    -0.00452    -0.00068
   -0.00452     0.01776     0.00103
   -0.00068     0.00103     0.00698
```

Its principal masses are 6.7 along [1 0 0], over 30 along [0 1 0] and over 30 along [1 0 2]. The conductivity mass of grains side by side is their harmonic mean, 17.2 mₑ. The Fermi level lies 0.229 eV from the edge, inside the gap, where one parabolic band of free electrons would hold 3.52×10¹⁵ per cm³. The density-of-states mass is therefore (1.00×10¹⁷/3.52×10¹⁵)^(2/3) = 9.31 mₑ.

With four different tenths of the k-points left out of the fit, though never the two at the edges, the conductivity mass is 17.46, 17.22, 17.31 and 17.49. Its largest change, 0.29 mₑ, is taken as the error from the sampling. BoltzTraP2's four fits and sums, for both carriers, took 18 s on 4 CPUs (Intel Xeon).

Hotter carriers reach further from the edge, where a band is no longer a parabola and other valleys begin:

| Carriers | T (K) | Lightest | Middle | Heaviest | Conductivity mass | Density-of-states mass |
| --- | --- | --- | --- | --- | --- | --- |
| holes | 300 | 1.57 | over 30 | over 30 | 4.39 | 5.21 |
| holes | 600 | 2.77 | over 30 | over 30 | 7.34 | 4.78 |
| holes | 900 | 4.75 | over 30 | over 30 | 11.6 | 4.73 |
| electrons | 300 | 6.67 | over 30 | over 30 | 17.2 | 9.31 |
| electrons | 600 | 16.2 | over 30 | over 30 | over 30 | 8.34 |
| electrons | 900 | 28.3 | over 30 | over 30 | over 30 | 7.44 |

### The undoped crystal

A band holds carriers as N = 2(m kT/2πħ²)^(3/2) levels at its edge would, with m the density-of-states mass above. Heat then excites nᵢ = √(N_c N_v) exp(−E_g/2kT) of each kind. The gap is 3.427 + 2.183 = 5.610 eV, with the correction from the dielectric-dependent hybrid of r²SCAN, and is kept at its value for atoms at rest. Hybrids differ in how much exact exchange they mix in, and so in the gap. In the calculation of this polymorph's optics, HSE06 widens it by 4.349 − 3.420 = 0.929 eV. That would multiply nᵢ at 300 K by exp((2.183 − 0.929) eV/2kT), which is about 3.4×10¹⁰, and shows how uncertain nᵢ is.

| T (K) | N_c (per cm³) | N_v (per cm³) | E_g/2kT | nᵢ (per cm³) | Fermi level above the valence top (eV) |
| --- | --- | --- | --- | --- | --- |
| 300 | 7.13×10²⁰ | 2.99×10²⁰ | 108.50 | 3.51×10⁻²⁷ | 2.794 |
| 600 | 1.71×10²¹ | 7.42×10²⁰ | 54.25 | 0.00310 | 2.783 |
| 900 | 2.64×10²¹ | 1.34×10²¹ | 36.17 | 3.70×10⁵ | 2.778 |

### Limits

A mass's error bar is its largest change when a tenth of the k-points is left out of the fit. That covers the sampling alone, and not the functional or the model. Spin–orbit coupling is left out of S12, though heavy elements make up much of a band edge in the run that relaxed the cell, so that side's mass is uncertain. No Boltzmann mobility is given for holes. The holes' conductivity mass is over 3 electron masses, so they would go only about an atomic spacing between collisions, and band transport doesn't describe them. No Boltzmann mobility is given for electrons. The electrons' conductivity mass is over 3 electron masses, so they would go only about an atomic spacing between collisions, and band transport doesn't describe them. Whether the crystal can be doped is a question for its defects.

## Thermoelectric transport in LiScAlPbBr9 (S12)

The bands are VASP's, in r²SCAN, with a Hubbard U where the polymorph has one.

The values are those of state S12, which stands for the polymorph. The bands, and any rates of scattering, are those of the calculation of the carriers.

### From the bands alone

The Seebeck coefficient S is the mean entropy that a carrier takes with it, over its charge. It depends on how the time between collisions changes with energy, and not on its size, so with few carriers, all of one kind, the bands nearly settle it. Rigid bands are filled to each doping. Two simple models show how much it hangs on the scattering: one time for all carriers, and a rate in proportion to the density of states, as sound waves give. σ/τ is the conductivity for each second of that one time. A mean S is tr(σS)/tr σ, in which each direction counts by its conductivity, so off-diagonal terms can put it outside the three entries shown. The second model's rate can turn the sign of S, which is that model's doing and no prediction. Where heat excites about as many carriers as the doping gives, electrons and holes cancel in S, which then hangs on the gap and on the ratio of their times.

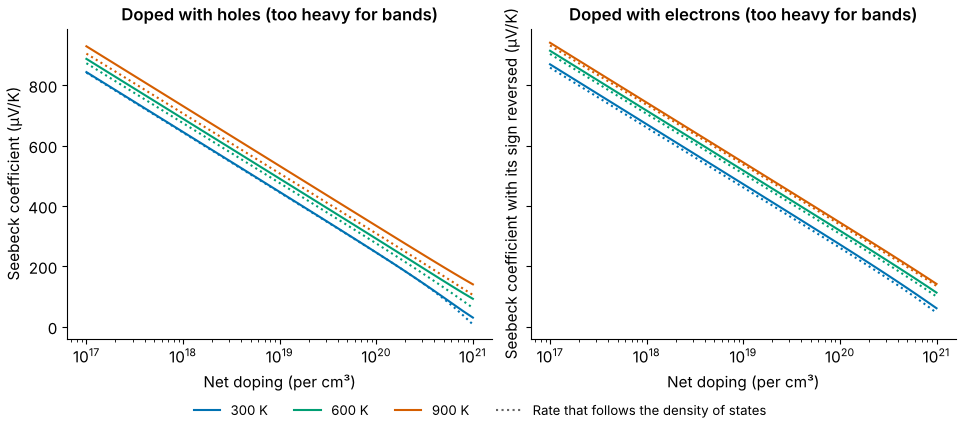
The Seebeck coefficient of LiScAlPbBr9 (S12) from its bands alone, for grains side by side. Solid lines give every carrier the same time between collisions, and dotted ones a rate of scattering in proportion to the density of states. Where the carriers are too heavy for bands, the values are only formal.

With holes, which are too heavy for band transport, so that these are formal values, BoltzTraP2's sums give the following, with S in μV/K:

| T (K) | Net doping per cm³ | Fermi level into the band (eV) | S xx | S yy | S zz | Mean S | Mean S in the second model | σ/τ (S/(m s)) |
| --- | --- | --- | --- | --- | --- | --- | --- | --- |
| 300 | 10¹⁷ | −0.207 | +843 | +847 | +875 | +843 | +842 | 6.42×10¹⁴ |
| 300 | 3×10¹⁷ | −0.178 | +749 | +752 | +781 | +749 | +747 | 1.93×10¹⁵ |
| 300 | 10¹⁸ | −0.147 | +645 | +649 | +677 | +645 | +643 | 6.42×10¹⁵ |
| 300 | 3×10¹⁸ | −0.119 | +550 | +554 | +583 | +550 | +549 | 1.92×10¹⁶ |
| 300 | 10¹⁹ | −0.087 | +446 | +451 | +480 | +446 | +445 | 6.40×10¹⁶ |
| 300 | 3×10¹⁹ | −0.058 | +351 | +357 | +388 | +351 | +350 | 1.91×10¹⁷ |
| 300 | 10²⁰ | −0.025 | +245 | +257 | +296 | +246 | +245 | 6.23×10¹⁷ |
| 300 | 3×10²⁰ | +0.011 | +142 | +175 | +234 | +146 | +145 | 1.74×10¹⁸ |
| 300 | 10²¹ | +0.073 | +14 | +126 | +192 | +30 | +7 | 3.89×10¹⁸ |
| 600 | 10¹⁷ | −0.461 | +875 | +959 | +1010 | +887 | +873 | 3.84×10¹⁴ |
| 600 | 3×10¹⁷ | −0.404 | +780 | +865 | +916 | +793 | +778 | 1.15×10¹⁵ |
| 600 | 10¹⁸ | −0.342 | +676 | +761 | +812 | +689 | +675 | 3.84×10¹⁵ |
| 600 | 3×10¹⁸ | −0.285 | +582 | +666 | +717 | +594 | +580 | 1.15×10¹⁶ |
| 600 | 10¹⁹ | −0.222 | +478 | +563 | +614 | +491 | +476 | 3.82×10¹⁶ |
| 600 | 3×10¹⁹ | −0.165 | +383 | +469 | +520 | +396 | +381 | 1.14×10¹⁷ |
| 600 | 10²⁰ | −0.101 | +278 | +367 | +417 | +291 | +276 | 3.70×10¹⁷ |
| 600 | 3×10²⁰ | −0.038 | +180 | +277 | +324 | +196 | +177 | 1.03×10¹⁸ |
| 600 | 10²¹ | +0.043 | +67 | +185 | +219 | +92 | +62 | 2.55×10¹⁸ |
| 900 | 10¹⁷ | −0.737 | +907 | +1008 | +1037 | +929 | +905 | 2.42×10¹⁴ |
| 900 | 3×10¹⁷ | −0.652 | +813 | +914 | +943 | +835 | +810 | 7.26×10¹⁴ |
| 900 | 10¹⁸ | −0.558 | +709 | +810 | +839 | +731 | +706 | 2.42×10¹⁵ |
| 900 | 3×10¹⁸ | −0.473 | +615 | +716 | +744 | +636 | +612 | 7.25×10¹⁵ |
| 900 | 10¹⁹ | −0.380 | +511 | +612 | +641 | +533 | +508 | 2.41×10¹⁶ |
| 900 | 3×10¹⁹ | −0.294 | +416 | +518 | +546 | +438 | +413 | 7.20×10¹⁶ |
| 900 | 10²⁰ | −0.199 | +312 | +414 | +442 | +334 | +309 | 2.35×10¹⁷ |
| 900 | 3×10²⁰ | −0.110 | +216 | +321 | +347 | +240 | +213 | 6.64×10¹⁷ |
| 900 | 10²¹ | −0.002 | +110 | +221 | +240 | +140 | +105 | 1.81×10¹⁸ |

With four different tenths of the k-points left out of the fit, the mean S at 300 K and 10¹⁹ holes per cm³ is +446.4, +445.5, +445.7 and +446.5.

With electrons, which are too heavy for band transport, so that these are formal values, BoltzTraP2's sums give the following, with S in μV/K:

| T (K) | Net doping per cm³ | Fermi level into the band (eV) | S xx | S yy | S zz | Mean S | Mean S in the second model | σ/τ (S/(m s)) |
| --- | --- | --- | --- | --- | --- | --- | --- | --- |
| 300 | 10¹⁷ | −0.229 | −867 | −887 | −872 | −869 | −858 | 1.64×10¹⁴ |
| 300 | 3×10¹⁷ | −0.201 | −772 | −792 | −778 | −775 | −764 | 4.92×10¹⁴ |
| 300 | 10¹⁸ | −0.170 | −669 | −688 | −674 | −671 | −660 | 1.64×10¹⁵ |
| 300 | 3×10¹⁸ | −0.141 | −574 | −594 | −579 | −576 | −565 | 4.91×10¹⁵ |
| 300 | 10¹⁹ | −0.110 | −470 | −490 | −476 | −472 | −461 | 1.63×10¹⁶ |
| 300 | 3×10¹⁹ | −0.081 | −375 | −396 | −381 | −377 | −366 | 4.85×10¹⁶ |
| 300 | 10²⁰ | −0.049 | −270 | −293 | −279 | −272 | −262 | 1.56×10¹⁷ |
| 300 | 3×10²⁰ | −0.018 | −170 | −200 | −190 | −174 | −163 | 4.26×10¹⁷ |
| 300 | 10²¹ | +0.024 | −52 | −104 | −111 | −61 | −46 | 9.76×10¹⁷ |
| 600 | 10¹⁷ | −0.504 | −908 | −944 | −944 | −914 | −904 | 6.97×10¹³ |
| 600 | 3×10¹⁷ | −0.447 | −813 | −850 | −850 | −820 | −809 | 2.09×10¹⁴ |
| 600 | 10¹⁸ | −0.385 | −709 | −746 | −746 | −716 | −705 | 6.96×10¹⁴ |
| 600 | 3×10¹⁸ | −0.328 | −615 | −651 | −651 | −621 | −611 | 2.09×10¹⁵ |
| 600 | 10¹⁹ | −0.266 | −511 | −547 | −547 | −517 | −507 | 6.94×10¹⁵ |
| 600 | 3×10¹⁹ | −0.209 | −416 | −453 | −453 | −423 | −412 | 2.07×10¹⁶ |
| 600 | 10²⁰ | −0.145 | −311 | −349 | −349 | −318 | −307 | 6.74×10¹⁶ |
| 600 | 3×10²⁰ | −0.086 | −214 | −254 | −255 | −222 | −211 | 1.89×10¹⁷ |
| 600 | 10²¹ | −0.015 | −103 | −150 | −153 | −113 | −100 | 4.98×10¹⁷ |
| 900 | 10¹⁷ | −0.790 | −932 | −978 | −972 | −941 | −932 | 4.14×10¹³ |
| 900 | 3×10¹⁷ | −0.705 | −837 | −883 | −878 | −846 | −837 | 1.24×10¹⁴ |
| 900 | 10¹⁸ | −0.611 | −734 | −779 | −776 | −743 | −735 | 4.14×10¹⁴ |
| 900 | 3×10¹⁸ | −0.526 | −639 | −684 | −683 | −648 | −641 | 1.24×10¹⁵ |
| 900 | 10¹⁹ | −0.432 | −535 | −581 | −579 | −544 | −537 | 4.13×10¹⁵ |
| 900 | 3×10¹⁹ | −0.347 | −440 | −486 | −484 | −449 | −442 | 1.23×10¹⁶ |
| 900 | 10²⁰ | −0.253 | −336 | −382 | −381 | −345 | −338 | 4.04×10¹⁶ |
| 900 | 3×10²⁰ | −0.165 | −240 | −288 | −286 | −249 | −242 | 1.15×10¹⁷ |
| 900 | 10²¹ | −0.062 | −130 | −184 | −182 | −142 | −135 | 3.23×10¹⁷ |

With four different tenths of the k-points left out of the fit, the mean S at 300 K and 10¹⁹ electrons per cm³ is −470.9, −471.9, −472.8 and −472.2.

### Limits

The error bar on a Seebeck coefficient from the bands alone is its largest change when a tenth of the k-points is left out of the fit. That covers the sampling alone, and not the functional or the model. Spin–orbit coupling is left out of S12, though heavy elements make up much of a band edge in the run that relaxed the cell, so that side's mass is uncertain. No power factor is given for holes. The holes' conductivity mass is over 3 electron masses, so they would go only about an atomic spacing between collisions, and band transport doesn't describe them. No power factor is given for electrons. The electrons' conductivity mass is over 3 electron masses, so they would go only about an atomic spacing between collisions, and band transport doesn't describe them. The holes are so heavy that they may hop, and the Seebeck coefficient of a band then doesn't apply. The electrons are so heavy that they may hop, and the Seebeck coefficient of a band then doesn't apply. The bands are taken as rigid, and as they are at 0 K. Whether the crystal can be doped so far, or survives these temperatures, isn't decided here.
